# Simulated properties of HfMo3F22, polymorph S3

The nominal charges in HfMo3F22 are Hf +4, Mo +6 and F -1. A structure search gave the polymorphs and their orderings their names. “The learned potential” is the interatomic potential of that search. Our DFT code, like VASP, is a plane-wave DFT code. These logs supplement a report on the compound, whose other calculations supply the inputs that aren't derived here.

S3, an ordered state, as relaxed in r²SCAN+rVV10 with no U, in fractional coordinates:
P-1; a 5.002, b 9.040, c 16.399, α 105.9, β 98.6, γ 90.4
Hf 2i 0.787 0.537 0.574
Mo 2i 0.412 0.662 0.823
Mo 2i 0.681 0.931 0.363
Mo 2i 0.046 0.796 0.092
F 2i 0.768 0.281 0.825
F 2i 0.287 0.220 0.175
F 2i 0.782 0.267 0.261
F 2i 0.979 0.051 0.364
F 2i 0.991 0.438 0.648
F 2i 0.490 0.003 0.278
F 2i 0.305 0.822 0.905
F 2i 0.886 0.454 0.175
F 2i 0.400 0.416 0.095
F 2i 0.153 0.637 0.009
F 2i 0.058 0.044 0.825
F 2i 0.903 0.368 0.463
F 2i 0.341 0.289 0.352
F 2i 0.476 0.494 0.261
F 2i 0.142 0.129 0.991
F 2i 0.570 0.089 0.445
F 2i 0.616 0.188 0.636
F 2i 0.873 0.857 0.446
F 2i 0.257 0.319 0.908
F 2i 0.561 0.595 0.463
F 2i 0.210 0.224 0.721
F 2i 0.349 0.910 0.092
Hf has 6 F at 1.88–2.19 Å; Mo has 6 F at 1.83–1.84 Å.
By those neighbours, the Hf polyhedra share edges with one another and form chains; no two Mo share an anion. All the bonds between cations and anions together form isolated groups and chains.

A calculation below may use another cell or other axes, or relax the structure again.

## Charges and bonding of HfMo3F22 in polymorph S3

It is one ordered structure, in space group C2/c.

Bader's analysis divides space at the surfaces across which the electron density has no gradient, so that each nucleus has a basin. The basins were found in the density of all electrons, rebuilt from the projector-augmented waves, with the weights of Yu and Trinkle in critic2. The smooth valence density was then added up in them, since a grid can't resolve the cusps at the nuclei.

The cell has 52 atoms, and these vectors in Å, which fix the axes x, y and z and all fractional coordinates: a₁ = (5.0025, -0.0080, -0.0016); a₂ = (-0.0510, 9.0398, -0.0057); a₃ = (-2.4787, -4.5078, 15.5752). The density is that of r²SCAN+rVV10 in VASP at 600 eV, on a 4×2×1 mesh of k-points, and is tabulated on a grid of 72×144×240 points.

```
       N       E                     dE             d eps       ncg     rms          rms(c)
DAV:   1     0.757919528710E+04    0.75792E+04   -0.24858E+05  3160   0.197E+03
DAV:   2     0.423074838901E+03   -0.71561E+04   -0.66347E+04  4032   0.124E+03
DAV:   3    -0.761149673982E+03   -0.11842E+04   -0.11694E+04  4944   0.405E+02
DAV:   4    -0.806827437718E+03   -0.45678E+02   -0.45121E+02  4888   0.110E+02
DAV:   5    -0.808249894791E+03   -0.14225E+01   -0.14145E+01  4896   0.163E+01
DAV:   6    -0.808334110115E+03   -0.84215E-01   -0.84009E-01  4896   0.389E+00    0.853E+01
DAV:   7    -0.606913246085E+03    0.20142E+03   -0.27660E+01  4016   0.413E+01    0.826E+01
DAV:   8    -0.567715905448E+03    0.39197E+02   -0.17569E+01  5336   0.227E+01    0.710E+01
DAV:   9    -0.553428781336E+03    0.14287E+02   -0.26129E+02  5496   0.909E+01    0.646E+01
DAV:  10    -0.641385565087E+03   -0.87957E+02   -0.10630E+02  5352   0.434E+01    0.103E+02
DAV:  11    -0.624440396571E+03    0.16945E+02   -0.67492E+00  4704   0.127E+01    0.103E+02
DAV:  12    -0.551417576068E+03    0.73023E+02   -0.33176E+02  5144   0.115E+02    0.963E+01
DAV:  13    -0.538497879738E+03    0.12920E+02   -0.44871E+01  4640   0.304E+01    0.684E+01
DAV:  14    -0.538735673934E+03   -0.23779E+00   -0.19008E+00  4712   0.847E+00    0.616E+01
DAV:  15    -0.541452691678E+03   -0.27170E+01   -0.24565E+01  5016   0.454E+01    0.347E+01
DAV:  16    -0.545372715908E+03   -0.39200E+01   -0.81009E+00  4616   0.124E+01    0.284E+01
DAV:  17    -0.532627944132E+03    0.12745E+02   -0.19500E+01  4568   0.246E+01    0.175E+01
DAV:  18    -0.535416412701E+03   -0.27885E+01   -0.46400E+00  4656   0.138E+01    0.152E+01
DAV:  19    -0.532950864810E+03    0.24655E+01   -0.13553E+00  4568   0.109E+01    0.135E+01
DAV:  20    -0.533636239315E+03   -0.68537E+00   -0.66831E+00  4880   0.192E+01    0.191E+01
DAV:  21    -0.531709296149E+03    0.19269E+01   -0.15308E+00  4720   0.113E+01    0.151E+01
DAV:  22    -0.531788255734E+03   -0.78960E-01   -0.45632E-01  4672   0.304E+00    0.161E+01
DAV:  23    -0.531854325628E+03   -0.66070E-01   -0.25267E-02  4656   0.174E+00    0.159E+01
DAV:  24    -0.531380934443E+03    0.47339E+00   -0.34770E-01  5216   0.551E+00    0.115E+01
DAV:  25    -0.531388627359E+03   -0.76929E-02   -0.16171E-01  4720   0.177E+00    0.969E+00
DAV:  26    -0.531409278410E+03   -0.20651E-01   -0.97807E-03  4624   0.865E-01    0.959E+00
DAV:  27    -0.531381855688E+03    0.27423E-01   -0.14328E-02  4792   0.102E+00    0.583E+00
DAV:  28    -0.531379709074E+03    0.21466E-02   -0.23560E-01  5328   0.463E+00    0.162E+00
DAV:  29    -0.531395872222E+03   -0.16163E-01   -0.78900E-02  4712   0.116E+00    0.156E+00
DAV:  30    -0.531369842055E+03    0.26030E-01   -0.61473E-02  5048   0.243E+00    0.144E+00
DAV:  31    -0.531369235764E+03    0.60629E-03   -0.41467E-02  4800   0.115E+00    0.131E+00
DAV:  32    -0.531368538216E+03    0.69755E-03   -0.45129E-03  4552   0.486E-01    0.107E+00
DAV:  33    -0.531370480015E+03   -0.19418E-02   -0.29353E-03  4864   0.427E-01    0.770E-01
DAV:  34    -0.531370221757E+03    0.25826E-03   -0.12215E-03  4856   0.199E-01    0.975E-01
DAV:  35    -0.531370662420E+03   -0.44066E-03   -0.54729E-04  4496   0.163E-01    0.101E+00
DAV:  36    -0.531367698014E+03    0.29644E-02   -0.90165E-04  4776   0.310E-01    0.123E+00
DAV:  37    -0.531365275241E+03    0.24228E-02   -0.17031E-03  5512   0.315E-01    0.103E+00
DAV:  38    -0.531364522631E+03    0.75261E-03   -0.73685E-04  5432   0.175E-01    0.687E-01
DAV:  39    -0.531363505666E+03    0.10170E-02   -0.11577E-03  5152   0.342E-01    0.445E-01
DAV:  40    -0.531363523591E+03   -0.17925E-04   -0.67017E-04  4712   0.119E-01    0.330E-01
DAV:  41    -0.531363544183E+03   -0.20592E-04   -0.32206E-05  2336   0.466E-02    0.342E-01
DAV:  42    -0.531363512603E+03    0.31580E-04   -0.13355E-05  2136   0.499E-02    0.273E-01
DAV:  43    -0.531363489267E+03    0.23336E-04   -0.24129E-04  4312   0.975E-02    0.119E-01
DAV:  44    -0.531363473024E+03    0.16243E-04   -0.24100E-05  1824   0.387E-02    0.114E-01
DAV:  45    -0.531363470279E+03    0.27445E-05   -0.12209E-05  1704   0.194E-02
   1 F= -.53136347E+03 E0= -.53136347E+03  d E =-.429173E-34
```

This is critic2's table, with the atoms in order of atomic number. Volumes are in bohr³, each of 0.14818 Å³. The last column has the valence electrons in each basin, and the columns cp, ncp and mult, which label the sites, aren't used. Nor are Pop and Lap, the sums of the whole density and its Laplacian, which the cusps spoil.

```
* Integrated atomic properties
# Integrable properties 1 to 4
# Id   cp   ncp   Name  Z   mult     Volume            Pop             Lap          electrons
  1    1    1      F    9   --   9.81704905E+01  9.58681297E+00 -4.01232531E+00  7.53510815E+00
  2    2    2      F    9   --   9.56257664E+01  9.56016523E+00 -3.12586446E-01  7.53042616E+00
  3    3    3      F    9   --   9.63697292E+01  9.49412865E+00 -1.18497505E-01  7.54883482E+00
  4    4    4      F    9   --   9.92568542E+01  9.49958704E+00 -7.93365000E-01  7.54018007E+00
  5    5    4      F    9   --   9.92568542E+01  9.49958704E+00 -7.93365000E-01  7.54018007E+00
  6    6    5      F    9   --   1.02883242E+02  9.62080706E+00 -4.89402773E-01  7.65963009E+00
  7    7    6      F    9   --   9.54884778E+01  9.56551862E+00  5.88557465E-01  7.53119948E+00
  8    8    7      F    9   --   9.75662995E+01  9.63886588E+00 -3.20852618E-01  7.53263068E+00
  9    9    8      F    9   --   9.56323392E+01  9.60635043E+00  1.35320442E+00  7.53004365E+00
  10   10   9      F    9   --   9.76839521E+01  9.59310319E+00 -1.82280489E-01  7.53329420E+00
  11   11   10     F    9   --   9.70005002E+01  9.48289790E+00  3.36549946E-01  7.53713119E+00
  12   12   11     F    9   --   9.81341350E+01  9.51805148E+00 -9.12495320E-02  7.53462438E+00
  13   13   12     F    9   --   9.42477738E+01  9.70198513E+00 -4.20113218E-01  7.72752002E+00
  14   14   13     F    9   --   1.02802908E+02  9.64217277E+00  6.64703057E-01  7.65898984E+00
  15   15   14     F    9   --   9.63760544E+01  9.47187370E+00 -4.83736196E-01  7.54916222E+00
  16   16   15     F    9   --   9.70562254E+01  9.63460970E+00  1.88748775E-01  7.53721415E+00
  17   17   6      F    9   --   9.54884778E+01  9.56551862E+00  5.88557465E-01  7.53119948E+00
  18   18   3      F    9   --   9.63697292E+01  9.49412865E+00 -1.18497504E-01  7.54883482E+00
  19   19   16     F    9   --   9.77457165E+01  9.57614330E+00  6.42085172E+00  7.54109157E+00
  20   20   17     F    9   --   9.92745108E+01  9.47267063E+00  1.64667147E-01  7.54032893E+00
  21   21   18     F    9   --   9.78594638E+01  9.63086289E+00 -5.73836337E+00  7.54136267E+00
  22   22   19     F    9   --   9.75933884E+01  9.72696504E+00 -1.27842910E-01  7.53534136E+00
  23   23   8      F    9   --   9.56323392E+01  9.60635043E+00  1.35320442E+00  7.53004365E+00
  24   24   19     F    9   --   9.75933884E+01  9.72696504E+00 -1.27842907E-01  7.53534136E+00
  25   25   1      F    9   --   9.81704905E+01  9.58681297E+00 -4.01232531E+00  7.53510815E+00
  26   26   20     F    9   --   9.40768360E+01  9.90011104E+00  2.19865854E-02  7.72688293E+00
  27   27   21     F    9   --   9.53772389E+01  9.53195629E+00  3.27399244E+00  7.53062345E+00
  28   28   18     F    9   --   9.78594638E+01  9.63086289E+00 -5.73836337E+00  7.54136267E+00
  29   29   5      F    9   --   1.02883242E+02  9.62080706E+00 -4.89402771E-01  7.65963009E+00
  30   30   10     F    9   --   9.70005002E+01  9.48289790E+00  3.36549946E-01  7.53713119E+00
  31   31   22     F    9   --   9.77827936E+01  9.52397443E+00  3.78094500E-01  7.53591464E+00
  32   32   15     F    9   --   9.70562254E+01  9.63460970E+00  1.88748775E-01  7.53721415E+00
  33   33   7      F    9   --   9.75662995E+01  9.63886588E+00 -3.20852619E-01  7.53263068E+00
  34   34   14     F    9   --   9.63760544E+01  9.47187370E+00 -4.83736195E-01  7.54916222E+00
  35   35   17     F    9   --   9.92745108E+01  9.47267063E+00  1.64667147E-01  7.54032893E+00
  36   36   21     F    9   --   9.53772389E+01  9.53195629E+00  3.27399244E+00  7.53062345E+00
  37   37   11     F    9   --   9.81341350E+01  9.51805148E+00 -9.12495320E-02  7.53462438E+00
  38   38   9      F    9   --   9.76839521E+01  9.59310319E+00 -1.82280489E-01  7.53329420E+00
  39   39   13     F    9   --   1.02802908E+02  9.64217277E+00  6.64703056E-01  7.65898984E+00
  40   40   22     F    9   --   9.77827936E+01  9.52397443E+00  3.78094500E-01  7.53591464E+00
  41   41   12     F    9   --   9.42477738E+01  9.70198513E+00 -4.20113217E-01  7.72752002E+00
  42   42   16     F    9   --   9.77457165E+01  9.57614330E+00  6.42085173E+00  7.54109157E+00
  43   43   20     F    9   --   9.40768360E+01  9.90011104E+00  2.19865846E-02  7.72688293E+00
  44   44   2      F    9   --   9.56257664E+01  9.56016523E+00 -3.12586446E-01  7.53042616E+00
  45   45   23     Mo   42  --   5.39499464E+01  3.71245354E+01  1.37467174E-01  1.07837904E+01
  46   46   24     Mo   42  --   5.40014372E+01  5.94062034E+01 -4.09318765E-01  1.07841531E+01
  47   47   25     Mo   42  --   5.39765492E+01  3.75232020E+01  1.62652811E-01  1.07843380E+01
  48   48   25     Mo   42  --   5.39765492E+01  3.75232020E+01  1.62652811E-01  1.07843380E+01
  49   49   23     Mo   42  --   5.39499464E+01  3.71245354E+01  1.37467174E-01  1.07837904E+01
  50   50   24     Mo   42  --   5.40014372E+01  5.94062034E+01 -4.09318764E-01  1.07841531E+01
  51   51   26     Hf   72  --   7.00326671E+01  6.60032478E+01 -1.91541918E-01  9.21018718E+00
  52   52   26     Hf   72  --   7.00326671E+01  6.60032478E+01 -1.91541918E-01  9.21018718E+00
------------------------------------------------------------------------------------------------
  Sum                            4.75193059E+03  8.22073604E+02 -3.11848047E-11  4.16000007E+02
```

critic2 took 10.3 s, reading the grids included, with 16 threads (AMD EPYC).

The basins hold 416.000 of the cell's 416 valence electrons, and fill 704.16 of its 704.16 Å³. An atom's charge is the valence count that the calculation gives it, less the electrons N in its basin. Its radius is that of a sphere of the basin's volume.

| Site | Atoms | Fractional position | Valence | N | Charge (e) | Volume (Å³) | Radius (Å) |
| --- | --- | --- | --- | --- | --- | --- | --- |
| Hf | 2 | 0.787 0.037 0.574 | 12 | 9.210 | +2.790 | 10.38 | 1.35 |
| Mo1 | 2 | 0.411 0.161 0.823 | 14 | 10.784 | +3.216 | 7.99 | 1.24 |
| Mo2 | 2 | 0.682 0.431 0.363 | 14 | 10.784 | +3.216 | 8.00 | 1.24 |
| Mo3 | 2 | 0.046 0.296 0.092 | 14 | 10.784 | +3.216 | 8.00 | 1.24 |
| F1 | 2 | 0.057 0.544 0.825 | 7 | 7.535 | -0.535 | 14.55 | 1.51 |
| F2 | 2 | 0.888 0.954 0.175 | 7 | 7.530 | -0.530 | 14.17 | 1.50 |
| F3 | 2 | 0.480 0.995 0.261 | 7 | 7.549 | -0.549 | 14.28 | 1.51 |
| F4 | 2 | 0.385 0.313 0.364 | 7 | 7.540 | -0.540 | 14.71 | 1.52 |
| F5 | 2 | 0.657 0.210 0.648 | 7 | 7.660 | -0.660 | 15.25 | 1.54 |
| F6 | 2 | 0.789 0.276 0.278 | 7 | 7.531 | -0.531 | 14.15 | 1.50 |
| F7 | 2 | 0.600 0.083 0.905 | 7 | 7.533 | -0.533 | 14.46 | 1.51 |
| F8 | 2 | 0.289 0.721 0.175 | 7 | 7.530 | -0.530 | 14.17 | 1.50 |
| F9 | 2 | 0.695 0.679 0.095 | 7 | 7.533 | -0.533 | 14.48 | 1.51 |
| F10 | 2 | 0.856 0.372 0.009 | 7 | 7.537 | -0.537 | 14.37 | 1.51 |
| F11 | 2 | 0.768 0.781 0.825 | 7 | 7.535 | -0.535 | 14.54 | 1.51 |
| F12 | 2 | 0.561 0.095 0.463 | 7 | 7.728 | -0.728 | 13.97 | 1.49 |
| F13 | 2 | 0.011 0.063 0.352 | 7 | 7.659 | -0.659 | 15.23 | 1.54 |
| F14 | 2 | 0.785 0.767 0.261 | 7 | 7.549 | -0.549 | 14.28 | 1.51 |
| F15 | 2 | 0.850 0.862 0.991 | 7 | 7.537 | -0.537 | 14.38 | 1.51 |
| F16 | 2 | 0.876 0.357 0.445 | 7 | 7.541 | -0.541 | 14.48 | 1.51 |
| F17 | 2 | 0.020 0.449 0.636 | 7 | 7.540 | -0.540 | 14.71 | 1.52 |
| F18 | 2 | 0.572 0.589 0.446 | 7 | 7.541 | -0.541 | 14.50 | 1.51 |
| F19 | 2 | 0.652 0.589 0.908 | 7 | 7.535 | -0.535 | 14.46 | 1.51 |
| F20 | 2 | 0.903 0.868 0.463 | 7 | 7.727 | -0.727 | 13.94 | 1.49 |
| F21 | 2 | 0.512 0.497 0.721 | 7 | 7.531 | -0.531 | 14.13 | 1.50 |
| F22 | 2 | 0.742 0.181 0.092 | 7 | 7.536 | -0.536 | 14.49 | 1.51 |

For an error bar the charges were found again in r²SCAN with lighter settings: 500 eV, a 2×1×1 mesh, a grid of 60×108×200 points and no rVV10.

```
* Integrated atomic properties
# Integrable properties 1 to 4
# Id   cp   ncp   Name  Z   mult     Volume            Pop             Lap          electrons
  1    1    1      F    9   --   9.79990487E+01  9.48518751E+00 -2.81016703E-01  7.53267506E+00
  2    2    2      F    9   --   9.58233505E+01  9.68098893E+00  4.19929238E-01  7.52970909E+00
  3    3    3      F    9   --   9.63609813E+01  9.46820515E+00 -3.50605829E+00  7.54671808E+00
  4    4    4      F    9   --   9.93934742E+01  9.81413022E+00 -6.46306765E-01  7.53922112E+00
  5    5    4      F    9   --   9.93934742E+01  9.81413022E+00 -6.46306765E-01  7.53922112E+00
  6    6    5      F    9   --   1.02651883E+02  9.54182931E+00  3.86632799E-01  7.65838030E+00
  7    7    6      F    9   --   9.52404976E+01  9.46694581E+00  2.09409337E-01  7.52860562E+00
  8    8    7      F    9   --   9.75134620E+01  1.03183050E+01  8.10313325E-01  7.53158185E+00
  9    9    8      F    9   --   9.57636522E+01  9.60389518E+00  2.90424456E-01  7.52895060E+00
  10   10   9      F    9   --   9.74190393E+01  9.49487589E+00  6.40067960E-01  7.53072837E+00
  11   11   10     F    9   --   9.69455366E+01  9.48791201E+00  5.07461268E-02  7.53557488E+00
  12   12   11     F    9   --   9.80845101E+01  9.60613552E+00  7.34681188E-02  7.53309564E+00
  13   13   12     F    9   --   9.41156918E+01  9.62547098E+00 -5.58767448E-02  7.72756133E+00
  14   14   13     F    9   --   1.02606221E+02  9.55387845E+00  3.19863947E+00  7.65772105E+00
  15   15   14     F    9   --   9.64017075E+01  9.66229692E+00  5.92746076E-02  7.54794663E+00
  16   16   15     F    9   --   9.67737449E+01  9.71662682E+00 -4.73665985E-01  7.53426007E+00
  17   17   6      F    9   --   9.52404976E+01  9.46694581E+00  2.09409337E-01  7.52860562E+00
  18   18   3      F    9   --   9.63609813E+01  9.46820515E+00 -3.50605829E+00  7.54671808E+00
  19   19   16     F    9   --   9.76595620E+01  9.41279851E+00 -5.70698059E-01  7.53952037E+00
  20   20   17     F    9   --   9.94669802E+01  9.47529403E+00 -3.85400755E-01  7.53918458E+00
  21   21   18     F    9   --   9.76133082E+01  9.44688205E+00  7.20448885E-03  7.53863333E+00
  22   22   19     F    9   --   9.77484405E+01  9.50896796E+00  1.18497081E-01  7.53456886E+00
  23   23   8      F    9   --   9.57636522E+01  9.60389518E+00  2.90424456E-01  7.52895060E+00
  24   24   19     F    9   --   9.77484405E+01  9.50896796E+00  1.18497081E-01  7.53456886E+00
  25   25   1      F    9   --   9.79990487E+01  9.48518751E+00 -2.81016703E-01  7.53267506E+00
  26   26   20     F    9   --   9.39279892E+01  9.74442345E+00 -7.17980701E-01  7.72687101E+00
  27   27   21     F    9   --   9.53543881E+01  9.42725997E+00  8.95248828E-02  7.52928495E+00
  28   28   18     F    9   --   9.76133082E+01  9.44688205E+00  7.20448876E-03  7.53863333E+00
  29   29   5      F    9   --   1.02651883E+02  9.54182931E+00  3.86632799E-01  7.65838030E+00
  30   30   10     F    9   --   9.69455366E+01  9.48791201E+00  5.07461268E-02  7.53557488E+00
  31   31   22     F    9   --   9.79968480E+01  9.37964003E+00 -8.95248902E-01  7.53491662E+00
  32   32   15     F    9   --   9.67737449E+01  9.71662682E+00 -4.73665985E-01  7.53426007E+00
  33   33   7      F    9   --   9.75134620E+01  1.03183050E+01  8.10313325E-01  7.53158185E+00
  34   34   14     F    9   --   9.64017075E+01  9.66229692E+00  5.92746076E-02  7.54794663E+00
  35   35   17     F    9   --   9.94669802E+01  9.47529403E+00 -3.85400754E-01  7.53918458E+00
  36   36   21     F    9   --   9.53543881E+01  9.42725997E+00  8.95248828E-02  7.52928495E+00
  37   37   11     F    9   --   9.80845101E+01  9.60613552E+00  7.34681188E-02  7.53309564E+00
  38   38   9      F    9   --   9.74190393E+01  9.49487589E+00  6.40067960E-01  7.53072837E+00
  39   39   13     F    9   --   1.02606221E+02  9.55387845E+00  3.19863947E+00  7.65772105E+00
  40   40   22     F    9   --   9.79968480E+01  9.37964003E+00 -8.95248901E-01  7.53491662E+00
  41   41   12     F    9   --   9.41156918E+01  9.62547098E+00 -5.58767450E-02  7.72756133E+00
  42   42   16     F    9   --   9.76595620E+01  9.41279851E+00 -5.70698059E-01  7.53952037E+00
  43   43   20     F    9   --   9.39279892E+01  9.74442345E+00 -7.17980701E-01  7.72687101E+00
  44   44   2      F    9   --   9.58233505E+01  9.68098893E+00  4.19929238E-01  7.52970909E+00
  45   45   23     Mo   42  --   5.41406915E+01  3.67877301E+01 -8.92018487E-02  1.07931806E+01
  46   46   24     Mo   42  --   5.42103670E+01  3.70857993E+01 -1.44754004E-01  1.07939703E+01
  47   47   25     Mo   42  --   5.41532647E+01  3.72227617E+01  2.82513749E-02  1.07938246E+01
  48   48   25     Mo   42  --   5.41532647E+01  3.72227617E+01  2.82513749E-02  1.07938246E+01
  49   49   23     Mo   42  --   5.41406915E+01  3.67877301E+01 -8.92018487E-02  1.07931806E+01
  50   50   24     Mo   42  --   5.42103670E+01  3.70857993E+01 -1.44754004E-01  1.07939703E+01
  51   51   26     Hf   72  --   7.05419368E+01  7.55579009E+01  1.38667225E+00  9.21325424E+00
  52   52   26     Hf   72  --   7.05419368E+01  7.55579009E+01  1.38667225E+00  9.21325424E+00
  53    --   --    ??   --  --   1.17436824E-01  9.92928823E-05 -5.69350141E-03  9.93135032E-05
------------------------------------------------------------------------------------------------
  Sum                            4.75193059E+03  7.95152383E+02 -2.71358717E-12  4.15999977E+02
```

critic2 took 5.0 s, reading the grids included, with 16 threads (Intel(R) Xeon(R) Processor).

Then they were found with those settings in the hybrid HSE06.

```
       N       E                     dE             d eps       ncg     rms          rms(c)
DAV:   1    -0.395707492205E+03   -0.39571E+03   -0.78650E+00  1320   0.131E+01    0.149E+02
DAV:   2    -0.395634635351E+03    0.72857E-01   -0.55624E-01  1304   0.471E+00    0.135E+02
DAV:   3    -0.395577045302E+03    0.57590E-01   -0.19827E-01  1416   0.174E+00    0.108E+02
DAV:   4    -0.395578028460E+03   -0.98316E-03   -0.45139E-02  1376   0.799E-01    0.854E+01
DAV:   5    -0.395573046391E+03    0.49821E-02   -0.10272E-02  1128   0.583E-01    0.662E+01
DAV:   6    -0.395571712978E+03    0.13334E-02   -0.45696E-03   728   0.356E-01    0.505E+01
DAV:   7    -0.395571563005E+03    0.14997E-03   -0.23112E-03   616   0.170E-01    0.386E+01
DAV:   8    -0.395571488133E+03    0.74872E-04   -0.63987E-04   512   0.116E-01    0.298E+01
DAV:   9    -0.395571469923E+03    0.18209E-04   -0.31075E-04   512   0.943E-02    0.227E+01
DAV:  10    -0.395571484175E+03   -0.14252E-04   -0.21650E-04   512   0.736E-02    0.177E+01
DAV:  11    -0.395571507536E+03   -0.23360E-04   -0.13718E-04   512   0.596E-02    0.137E+01
DAV:  12    -0.395571526748E+03   -0.19212E-04   -0.87040E-05   512   0.444E-02    0.108E+01
DAV:  13    -0.395571543298E+03   -0.16550E-04   -0.50596E-05   512   0.353E-02    0.836E+00
DAV:  14    -0.395571555012E+03   -0.11714E-04   -0.31251E-05   512   0.253E-02
   1 F= -.39557156E+03 E0= -.39557156E+03  d E =-.138055E-25
```

```
* Integrated atomic properties
# Integrable properties 1 to 4
# Id   cp   ncp   Name  Z   mult     Volume            Pop             Lap          electrons
  1    1    1      F    9   --   9.81405626E+01  9.50098845E+00 -2.62625509E-01  7.54859051E+00
  2    2    2      F    9   --   9.59394395E+01  9.69637393E+00  3.59339760E-01  7.54512763E+00
  3    3    3      F    9   --   9.65379846E+01  9.48393901E+00 -3.65072519E+00  7.56240934E+00
  4    4    4      F    9   --   9.95452969E+01  9.82943806E+00 -7.25058802E-01  7.55465075E+00
  5    5    4      F    9   --   9.95452966E+01  9.82943806E+00 -7.25058825E-01  7.55465073E+00
  6    6    5      F    9   --   1.02727771E+02  9.55388486E+00  5.41188066E-01  7.67000094E+00
  7    7    6      F    9   --   9.53490592E+01  9.48234288E+00  2.27633205E-01  7.54396165E+00
  8    8    7      F    9   --   9.76312089E+01  1.03336110E+01  8.26175893E-01  7.54714109E+00
  9    9    8      F    9   --   9.58803666E+01  9.61931992E+00  2.52482293E-01  7.54440830E+00
  10   10   9      F    9   --   9.75468825E+01  9.51045197E+00  6.54919326E-01  7.54629231E+00
  11   11   10     F    9   --   9.70624372E+01  9.50354834E+00  3.49280411E-02  7.55127849E+00
  12   12   11     F    9   --   9.82198460E+01  9.62183078E+00  7.42767549E-02  7.54894998E+00
  13   13   12     F    9   --   9.41546979E+01  9.63259233E+00 -1.04217753E-01  7.73430726E+00
  14   14   13     F    9   --   1.02679394E+02  9.56594511E+00  3.44227276E+00  7.66934953E+00
  15   15   14     F    9   --   9.65883902E+01  9.67801151E+00  4.63363800E-02  7.56367927E+00
  16   16   15     F    9   --   9.68997542E+01  9.73223740E+00 -5.35312554E-01  7.55000734E+00
  17   17   6      F    9   --   9.53490591E+01  9.48234289E+00  2.27633203E-01  7.54396164E+00
  18   18   3      F    9   --   9.65379842E+01  9.48393901E+00 -3.65072555E+00  7.56240932E+00
  19   19   16     F    9   --   9.78141309E+01  9.42854459E+00 -6.09602760E-01  7.55526318E+00
  20   20   17     F    9   --   9.96220204E+01  9.49069870E+00 -2.33093374E-01  7.55460843E+00
  21   21   18     F    9   --   9.77852046E+01  9.46267541E+00  1.15504161E-02  7.55444103E+00
  22   22   19     F    9   --   9.78658683E+01  9.52445278E+00  1.72299635E-01  7.55016455E+00
  23   23   8      F    9   --   9.58803661E+01  9.61931993E+00  2.52482277E-01  7.54440827E+00
  24   24   19     F    9   --   9.78658685E+01  9.52445278E+00  1.72299690E-01  7.55016456E+00
  25   25   1      F    9   --   9.81405625E+01  9.50098843E+00 -2.62625487E-01  7.54859051E+00
  26   26   20     F    9   --   9.39566898E+01  9.75150375E+00 -7.55136892E-01  7.73362000E+00
  27   27   21     F    9   --   9.54604585E+01  9.44261827E+00  6.38057617E-02  7.54460173E+00
  28   28   18     F    9   --   9.77852038E+01  9.46267541E+00  1.15503994E-02  7.55444100E+00
  29   29   5      F    9   --   1.02727771E+02  9.55388484E+00  5.41188159E-01  7.67000096E+00
  30   30   10     F    9   --   9.70624365E+01  9.50354832E+00  3.49280488E-02  7.55127846E+00
  31   31   22     F    9   --   9.81088159E+01  9.39514963E+00 -8.17591960E-01  7.55049279E+00
  32   32   15     F    9   --   9.68997550E+01  9.73223742E+00 -5.35312494E-01  7.55000737E+00
  33   33   7      F    9   --   9.76312096E+01  1.03336110E+01  8.26175945E-01  7.54714112E+00
  34   34   14     F    9   --   9.65883899E+01  9.67801152E+00  4.63364367E-02  7.56367925E+00
  35   35   17     F    9   --   9.96220207E+01  9.49069869E+00 -2.33093512E-01  7.55460845E+00
  36   36   21     F    9   --   9.54604586E+01  9.44261826E+00  6.38057578E-02  7.54460174E+00
  37   37   11     F    9   --   9.82198459E+01  9.62183076E+00  7.42767234E-02  7.54894999E+00
  38   38   9      F    9   --   9.75468818E+01  9.51045196E+00  6.54919203E-01  7.54629228E+00
  39   39   13     F    9   --   1.02679394E+02  9.56594512E+00  3.44227232E+00  7.66934954E+00
  40   40   22     F    9   --   9.81088157E+01  9.39514964E+00 -8.17591865E-01  7.55049278E+00
  41   41   12     F    9   --   9.41546981E+01  9.63259232E+00 -1.04217175E-01  7.73430728E+00
  42   42   16     F    9   --   9.78141302E+01  9.42854456E+00 -6.09602730E-01  7.55526316E+00
  43   43   20     F    9   --   9.39566898E+01  9.75150376E+00 -7.55136914E-01  7.73361999E+00
  44   44   2      F    9   --   9.59394391E+01  9.69637393E+00  3.59339724E-01  7.54512761E+00
  45   45   23     Mo   42  --   5.34224403E+01  3.66937952E+01 -8.44789870E-02  1.06992214E+01
  46   46   24     Mo   42  --   5.34915221E+01  3.69920144E+01 -1.19725103E-01  1.07003655E+01
  47   47   25     Mo   42  --   5.34361309E+01  3.71291598E+01  2.30937783E-02  1.07001731E+01
  48   48   25     Mo   42  --   5.34361309E+01  3.71291598E+01  2.30937931E-02  1.07001731E+01
  49   49   23     Mo   42  --   5.34224402E+01  3.66937952E+01 -8.44789863E-02  1.06992214E+01
  50   50   24     Mo   42  --   5.34915221E+01  3.69920145E+01 -1.19725098E-01  1.07003655E+01
  51   51   26     Hf   72  --   7.00403249E+01  7.55210291E+01  1.17025931E+00  9.17683739E+00
  52   52   26     Hf   72  --   7.00403251E+01  7.55210291E+01  1.17025938E+00  9.17683740E+00
  53    --   --    ??   --  --   1.17198079E-01  9.04343366E-05 -5.98491536E-03  9.07461590E-05
------------------------------------------------------------------------------------------------
  Sum                            4.75193059E+03  7.95152405E+02  5.33778317E-12  4.15999977E+02
```

The error bar is the root of the sum of the squares of the two changes in each element's mean. It covers the settings and the choice between these two functionals, and not the choice of how to divide space.

| Element | First run (e) | Lighter settings (e) | HSE06 (e) | ± |
| --- | --- | --- | --- | --- |
| Hf | +2.790 | +2.787 | +2.823 | 0.037 |
| Mo | +3.216 | +3.206 | +3.300 | 0.094 |
| F | -0.565 | -0.564 | -0.578 | 0.015 |

Hirshfeld's rule divides space otherwise. It shares the density at each point among the atoms in proportion to their free, neutral densities, and usually gives smaller charges. Here it was applied to the smooth valence density of the first run.

```
* Integrated atomic properties
# Integrable properties 1 to 4
# Id   cp   ncp   Name  Z   mult     Volume            Pop             Lap          electrons
  1    1    1      F    9   --   7.79241745E+01  9.22348056E+00 -1.51960477E+00  7.17040434E+00
  2    2    2      F    9   --   7.62411055E+01  9.19693055E+00 -1.51832259E+00  7.16579154E+00
  3    3    3      F    9   --   7.43417485E+01  9.10952428E+00 -1.62413473E+00  7.16286264E+00
  4    4    4      F    9   --   7.74582054E+01  9.12915299E+00 -1.55454585E+00  7.16835856E+00
  5    5    4      F    9   --   7.74582054E+01  9.12915299E+00 -1.55454585E+00  7.16835856E+00
  6    6    5      F    9   --   7.36807570E+01  9.18343950E+00 -1.69402332E+00  7.21611211E+00
  7    7    6      F    9   --   7.60756914E+01  9.20269421E+00 -1.52544241E+00  7.16696927E+00
  8    8    7      F    9   --   7.77216286E+01  9.27656577E+00 -1.52166974E+00  7.16893988E+00
  9    9    8      F    9   --   7.63052611E+01  9.24335028E+00 -1.52175850E+00  7.16564039E+00
  10   10   9      F    9   --   7.76568936E+01  9.23028631E+00 -1.51890836E+00  7.16908591E+00
  11   11   10     F    9   --   7.71552246E+01  9.11991834E+00 -1.51514165E+00  7.17279095E+00
  12   12   11     F    9   --   7.79673927E+01  9.15498786E+00 -1.51680106E+00  7.17018804E+00
  13   13   12     F    9   --   6.41875688E+01  9.14897956E+00 -2.25425532E+00  7.16987696E+00
  14   14   13     F    9   --   7.37045682E+01  9.20529951E+00 -1.69497123E+00  7.21599198E+00
  15   15   14     F    9   --   7.43550382E+01  9.08731912E+00 -1.62303053E+00  7.16324529E+00
  16   16   15     F    9   --   7.71576371E+01  9.27130371E+00 -1.52435638E+00  7.17254340E+00
  17   17   6      F    9   --   7.60756914E+01  9.20269421E+00 -1.52544241E+00  7.16696927E+00
  18   18   3      F    9   --   7.43417485E+01  9.10952428E+00 -1.62413473E+00  7.16286264E+00
  19   19   16     F    9   --   7.63722209E+01  9.20674814E+00 -1.56084117E+00  7.17032242E+00
  20   20   17     F    9   --   7.74516055E+01  9.10207938E+00 -1.55358172E+00  7.16834967E+00
  21   21   18     F    9   --   7.63803391E+01  9.26109697E+00 -1.56299277E+00  7.17022124E+00
  22   22   19     F    9   --   7.77116054E+01  9.36434419E+00 -1.52323233E+00  7.17135098E+00
  23   23   8      F    9   --   7.63052611E+01  9.24335028E+00 -1.52175850E+00  7.16564039E+00
  24   24   19     F    9   --   7.77116054E+01  9.36434419E+00 -1.52323233E+00  7.17135098E+00
  25   25   1      F    9   --   7.79241745E+01  9.22348056E+00 -1.51960477E+00  7.17040434E+00
  26   26   20     F    9   --   6.41669967E+01  9.34786913E+00 -2.26883047E+00  7.16996592E+00
  27   27   21     F    9   --   7.60988503E+01  9.16965081E+00 -1.52090368E+00  7.16691133E+00
  28   28   18     F    9   --   7.63803391E+01  9.26109697E+00 -1.56299277E+00  7.17022124E+00
  29   29   5      F    9   --   7.36807570E+01  9.18343950E+00 -1.69402332E+00  7.21611211E+00
  30   30   10     F    9   --   7.71552246E+01  9.11991834E+00 -1.51514165E+00  7.17279095E+00
  31   31   22     F    9   --   7.77607144E+01  9.16121730E+00 -1.51255115E+00  7.17179222E+00
  32   32   15     F    9   --   7.71576371E+01  9.27130371E+00 -1.52435638E+00  7.17254340E+00
  33   33   7      F    9   --   7.77216286E+01  9.27656577E+00 -1.52166974E+00  7.16893988E+00
  34   34   14     F    9   --   7.43550382E+01  9.08731912E+00 -1.62303053E+00  7.16324529E+00
  35   35   17     F    9   --   7.74516055E+01  9.10207938E+00 -1.55358172E+00  7.16834967E+00
  36   36   21     F    9   --   7.60988503E+01  9.16965081E+00 -1.52090368E+00  7.16691133E+00
  37   37   11     F    9   --   7.79673927E+01  9.15498786E+00 -1.51680106E+00  7.17018804E+00
  38   38   9      F    9   --   7.76568936E+01  9.23028631E+00 -1.51890836E+00  7.16908591E+00
  39   39   13     F    9   --   7.37045682E+01  9.20529951E+00 -1.69497123E+00  7.21599198E+00
  40   40   22     F    9   --   7.77607144E+01  9.16121730E+00 -1.51255115E+00  7.17179222E+00
  41   41   12     F    9   --   6.41875688E+01  9.14897956E+00 -2.25425532E+00  7.16987696E+00
  42   42   16     F    9   --   7.63722209E+01  9.20674814E+00 -1.56084117E+00  7.17032242E+00
  43   43   20     F    9   --   6.41669967E+01  9.34786913E+00 -2.26883047E+00  7.16996592E+00
  44   44   2      F    9   --   7.62411055E+01  9.19693055E+00 -1.51832259E+00  7.16579154E+00
  45   45   23     Mo   42  --   1.69828354E+02  3.92957051E+01  9.06157664E+00  1.29629302E+01
  46   46   24     Mo   42  --   1.72750265E+02  6.15790160E+01  9.08437410E+00  1.29651020E+01
  47   47   25     Mo   42  --   1.73525677E+02  3.97009055E+01  9.11402691E+00  1.29702534E+01
  48   48   25     Mo   42  --   1.73525677E+02  3.97009055E+01  9.11402691E+00  1.29702534E+01
  49   49   23     Mo   42  --   1.69828354E+02  3.92957051E+01  9.06157664E+00  1.29629302E+01
  50   50   24     Mo   42  --   1.72750265E+02  6.15790160E+01  9.08437410E+00  1.29651020E+01
  51   51   26     Hf   72  --   2.01985772E+02  6.80649368E+01  8.36992211E+00  1.12940027E+01
  52   52   26     Hf   72  --   2.01985772E+02  6.80649368E+01  8.36992211E+00  1.12940027E+01
------------------------------------------------------------------------------------------------
  Sum                            4.75193059E+03  8.22073604E+02  2.74129341E-09  4.16000007E+02
```

critic2 took 17.3 s, reading the grids included, with 16 threads (AMD EPYC).

| Element | Valence | Mean N | Hirshfeld charge (e) | Bader charge (e) |
| --- | --- | --- | --- | --- |
| Hf | 12 | 11.294 | +0.706 | +2.790 |
| Mo | 14 | 12.966 | +1.034 | +3.216 |
| F | 7 | 7.173 | -0.173 | -0.565 |

The nominal charges are oxidation states that were assumed with the composition, and not calculated, so they need not be this structure's. Against them the mean Bader charges are Hf +2.79 for +4 (70%), Mo +3.22 for +6 (54%) and F -0.57 for -1 (57%).

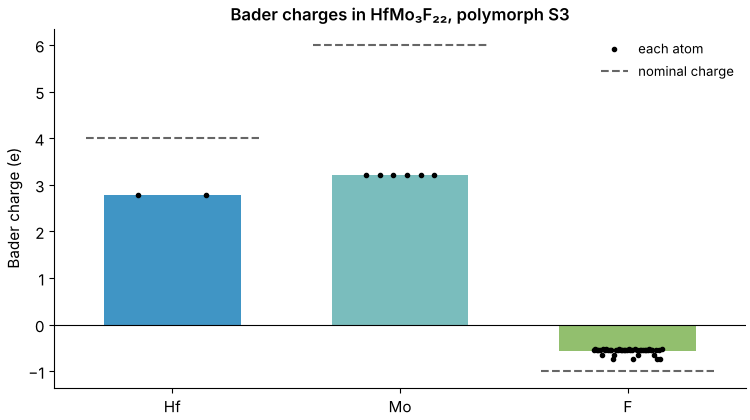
The Bader charge of each atom (dots) and each element's mean (bars), with the assumed nominal charges (dashed).

Neighbours are pairs with no third atom in the sphere that they span, and within 1.2 times either atom's nearest distance, with each distance scaled by the two covalent radii. A contact with under a fifth of the density of the densest one between the same elements is left out, as is one whose line dips twice. Along each pair's straight line the density of all electrons was interpolated, and its least value found. That lies close to the bond critical point of an unbent bond. It is low where closed shells touch, and higher where electrons are shared. Its place divides the distance into two radii.

| Pair | Distance (Å) | In the cell | Least density (e/Å³) | First radius (Å) | Second radius (Å) |
| --- | --- | --- | --- | --- | --- |
| Mo2–F21 | 1.827 | 2 | 1.188 | 0.97 | 0.86 |
| Mo2–F6 | 1.827 | 2 | 1.187 | 0.97 | 0.86 |
| Mo1–F8 | 1.828 | 2 | 1.186 | 0.97 | 0.86 |
| Mo1–F2 | 1.828 | 2 | 1.186 | 0.97 | 0.86 |
| Mo1–F9 | 1.829 | 2 | 1.182 | 0.97 | 0.86 |
| Mo1–F7 | 1.829 | 2 | 1.182 | 0.97 | 0.86 |
| Mo3–F11 | 1.830 | 2 | 1.178 | 0.97 | 0.86 |
| Mo3–F19 | 1.830 | 2 | 1.179 | 0.97 | 0.86 |
| Mo3–F15 | 1.831 | 2 | 1.176 | 0.97 | 0.86 |
| Mo3–F1 | 1.831 | 2 | 1.177 | 0.97 | 0.86 |
| Mo3–F22 | 1.831 | 2 | 1.177 | 0.97 | 0.86 |
| Mo2–F17 | 1.832 | 2 | 1.175 | 0.97 | 0.86 |
| Mo2–F4 | 1.832 | 2 | 1.175 | 0.97 | 0.86 |
| Mo3–F10 | 1.832 | 2 | 1.175 | 0.97 | 0.86 |
| Mo2–F16 | 1.833 | 2 | 1.170 | 0.97 | 0.86 |
| Mo2–F18 | 1.833 | 2 | 1.170 | 0.97 | 0.86 |
| Mo1–F3 | 1.836 | 2 | 1.158 | 0.97 | 0.86 |
| Mo1–F14 | 1.837 | 2 | 1.156 | 0.97 | 0.86 |
| Hf–F5 | 1.884 | 2 | 1.029 | 1.00 | 0.89 |
| Hf–F13 | 1.884 | 2 | 1.029 | 1.00 | 0.89 |
| Hf–F12 | 2.020 | 2 | 0.708 | 1.07 | 0.95 |
| Hf–F20 | 2.020 | 2 | 0.708 | 1.07 | 0.95 |
| Hf–F12 | 2.186 | 2 | 0.458 | 1.16 | 1.03 |
| Hf–F20 | 2.187 | 2 | 0.457 | 1.16 | 1.03 |

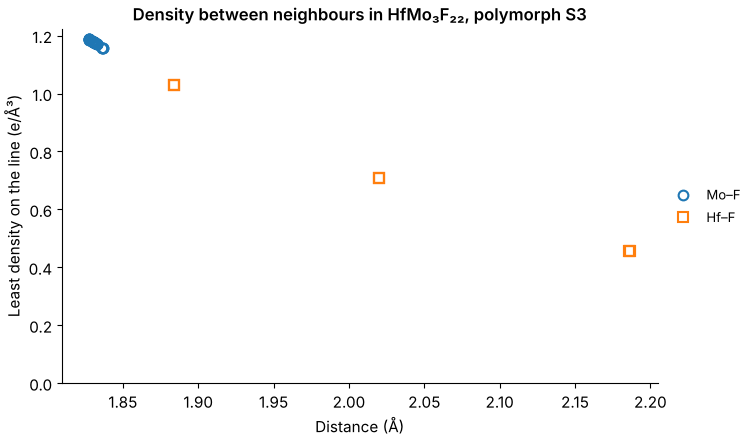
The least electron density on the straight line between each pair of neighbours, against their distance.

This is the density in e/Å³ along the densest contact of each pair of elements, against the share of the way from the first atom to the second.

| Share | Mo–F, 1.83 Å | Hf–F, 1.88 Å |
| --- | --- | --- |
| 0.15 | 58.4 | 116 |
| 0.20 | 15.4 | 35.6 |
| 0.25 | 8.24 | 14 |
| 0.30 | 5.71 | 7.24 |
| 0.35 | 3.75 | 4.06 |
| 0.40 | 2.38 | 2.35 |
| 0.45 | 1.59 | 1.47 |
| 0.50 | 1.24 | 1.09 |
| 0.55 | 1.21 | 1.05 |
| 0.60 | 1.47 | 1.28 |
| 0.65 | 2.04 | 1.82 |
| 0.70 | 3.03 | 2.76 |
| 0.75 | 4.65 | 4.34 |
| 0.80 | 7.1 | 6.79 |
| 0.85 | 10.3 | 10.1 |

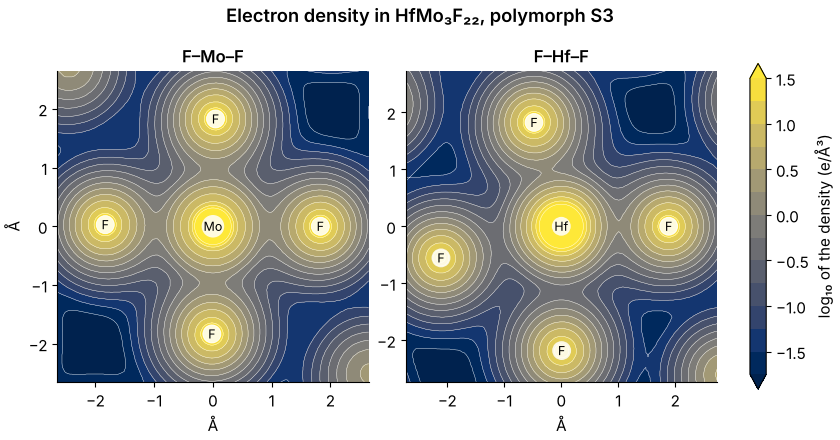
The density of all electrons in planes through F–Mo–F and F–Hf–F, with contours a quarter of a decade apart. Atoms within 0.35 Å of a plane are labelled.

The electron localisation function, ELF, is near 1 where electrons pair, 0.5 in a uniform gas, and near 0 between closed shells. It was found from the smooth valence orbitals on a grid of 30×54×98 points, so it is only qualitative near a nucleus, and means nothing inside the cores. These are its values along the same lines.

| Share | Mo–F | Hf–F |
| --- | --- | --- |
| 0.25 | 0.81 | 0.85 |
| 0.30 | 0.82 | 0.84 |
| 0.35 | 0.75 | 0.77 |
| 0.40 | 0.58 | 0.57 |
| 0.45 | 0.37 | 0.32 |
| 0.50 | 0.25 | 0.20 |
| 0.55 | 0.30 | 0.27 |
| 0.60 | 0.50 | 0.49 |
| 0.65 | 0.70 | 0.71 |
| 0.70 | 0.79 | 0.80 |
| 0.75 | 0.79 | 0.80 |

| Pair | Mean ELF where the density is least |
| --- | --- |
| Mo–F | 0.26 |
| Hf–F | 0.17 |

Its maxima above 0.6 that lie over 0.45 Å from every nucleus mark bonding pairs, lone pairs, or the closed outer shell of an anion or a cation. One this close to a heavy atom can lie inside its core. In a void with almost no density the function is unreliable. Those over 0.5 Å beyond the nearest atom's covalent radius aren't listed. This is the highest beside each site.

| Nearest site | ELF | Fractional position | Distance (Å) | Next nearest | Its distance (Å) |
| --- | --- | --- | --- | --- | --- |
| Hf | 0.89 | 0.133 0.926 0.408 | 0.51 | F20 | 1.73 |
| F5 | 0.86 | 0.600 0.259 0.663 | 0.55 | F21 | 2.18 |
| F13 | 0.86 | 0.067 0.907 0.663 | 0.54 | F6 | 2.20 |
| F2 | 0.86 | 0.967 0.981 0.163 | 0.55 | Mo1 | 2.35 |
| F8 | 0.85 | 0.200 0.685 0.173 | 0.54 | Mo1 | 2.37 |
| F7 | 0.85 | 0.367 0.963 0.082 | 0.54 | Mo1 | 2.32 |
| F6 | 0.85 | 0.800 0.222 0.255 | 0.54 | Mo2 | 2.35 |
| F12 | 0.85 | 0.600 0.148 0.459 | 0.54 | F16 | 2.41 |
| F21 | 0.85 | 0.533 0.463 0.745 | 0.56 | Mo2 | 2.35 |
| F18 | 0.85 | 0.500 0.370 0.541 | 0.54 | Mo2 | 2.33 |
| F1 | 0.85 | 0.067 0.500 0.796 | 0.54 | Mo3 | 2.36 |
| F22 | 0.85 | 0.333 0.852 0.898 | 0.55 | Mo3 | 2.36 |
| F4 | 0.85 | 0.700 0.704 0.622 | 0.54 | Mo2 | 2.34 |
| F20 | 0.85 | 0.833 0.815 0.449 | 0.56 | F18 | 2.40 |
| F16 | 0.85 | 0.033 0.667 0.541 | 0.55 | Mo2 | 2.33 |
| F19 | 0.85 | 0.433 0.444 0.092 | 0.52 | Mo3 | 2.35 |
| F11 | 0.85 | 0.733 0.796 0.796 | 0.54 | Mo3 | 2.35 |
| F15 | 0.85 | 0.200 0.093 0.990 | 0.53 | Mo3 | 2.35 |
| F17 | 0.85 | 0.933 0.407 0.622 | 0.55 | Mo2 | 2.35 |
| F10 | 0.85 | 0.233 0.611 0.010 | 0.55 | Mo3 | 2.35 |
| F9 | 0.85 | 0.767 0.667 0.071 | 0.55 | Mo1 | 2.28 |
| F3 | 0.85 | 0.500 0.019 0.296 | 0.54 | Mo1 | 2.28 |
| F14 | 0.85 | 0.833 0.741 0.286 | 0.55 | Mo1 | 2.38 |
| Mo1 | 0.83 | 0.600 0.796 0.194 | 0.53 | F14 | 1.41 |
| Mo2 | 0.83 | 0.267 0.537 0.653 | 0.52 | F17 | 1.41 |
| Mo3 | 0.83 | 0.000 0.759 0.918 | 0.52 | F22 | 1.44 |

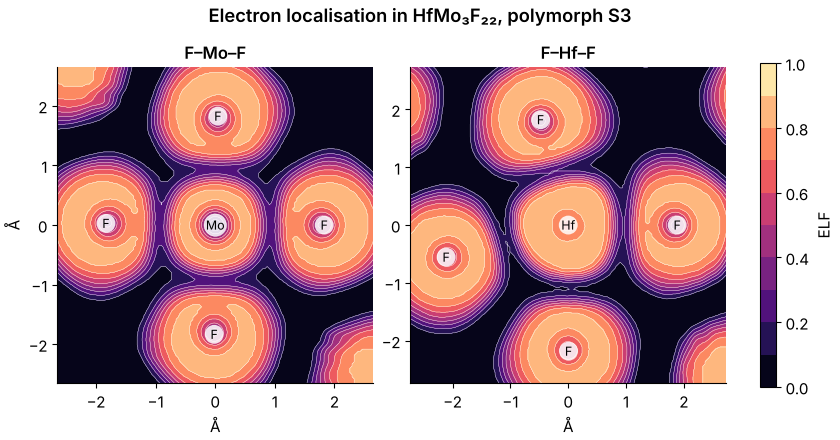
The electron localisation function of the valence electrons in planes through F–Mo–F and F–Hf–F. Atoms within 0.35 Å of a plane are labelled, and values inside their cores mean nothing. Any specks or ragged edges where the density is low are numerical noise.

VASP averages an electron's electrostatic energy in the smooth density over a small sphere round each nucleus. Between atoms of one element, a lower energy tends to bind the core electrons more tightly. It isn't a core level, which also feels exchange and correlation, and the true shape of the atom's own shells inside its sphere. So calculated core levels can split by more or less. These are VASP's values in eV, with the atoms in order of atomic number.

```
 average (electrostatic) potential at core
       1-121.7632       2-121.7954       3-121.8158       4-121.7412       5-121.7412
       6-120.4520       7-121.7418       8-121.8160       9-121.7983      10-121.8139
      11-121.7487      12-121.7665      13-121.5287      14-120.4544      15-121.8118
      16-121.7542      17-121.7418      18-121.8158      19-121.7193      20-121.7434
      21-121.7207      22-121.7598      23-121.7983      24-121.7598      25-121.7632
      26-121.5293      27-121.7424      28-121.7207      29-120.4520      30-121.7487
      31-121.7531      32-121.7542      33-121.8160      34-121.8118      35-121.7434
      36-121.7424      37-121.7665      38-121.8139      39-120.4544      40-121.7531
      41-121.5287      42-121.7193      43-121.5293      44-121.7954      45-116.3668
      46-116.2891      47-116.3178      48-116.3178      49-116.3668      50-116.2891
      51 -97.5091      52 -97.5091
```

| Site | Energy at the core (eV) | Below the element's mean (eV) | Madelung potential of the Bader charges (V) | Of the nominal charges (V) |
| --- | --- | --- | --- | --- |
| Hf | -97.509 | 0.00 | -23.91 | -35.12 |
| Mo1 | -116.367 | +0.04 | -28.83 | -53.57 |
| Mo2 | -116.289 | -0.04 | -28.85 | -53.23 |
| Mo3 | -116.318 | -0.01 | -28.90 | -53.71 |
| F1 | -121.763 | +0.14 | +7.80 | +14.84 |
| F2 | -121.795 | +0.17 | +7.78 | +14.83 |
| F3 | -121.816 | +0.19 | +8.21 | +15.20 |
| F4 | -121.741 | +0.12 | +7.92 | +15.21 |
| F5 | -120.452 | -1.17 | +8.15 | +11.19 |
| F6 | -121.742 | +0.12 | +7.75 | +15.02 |
| F7 | -121.816 | +0.19 | +7.84 | +14.85 |
| F8 | -121.798 | +0.17 | +7.78 | +14.84 |
| F9 | -121.814 | +0.19 | +7.85 | +14.85 |
| F10 | -121.749 | +0.12 | +7.84 | +14.79 |
| F11 | -121.766 | +0.14 | +7.79 | +14.84 |
| F12 | -121.529 | -0.10 | +11.32 | +15.14 |
| F13 | -120.454 | -1.17 | +8.14 | +11.19 |
| F14 | -121.812 | +0.19 | +8.21 | +15.19 |
| F15 | -121.754 | +0.13 | +7.85 | +14.80 |
| F16 | -121.719 | +0.09 | +8.06 | +15.59 |
| F17 | -121.743 | +0.12 | +7.93 | +15.21 |
| F18 | -121.721 | +0.09 | +8.06 | +15.58 |
| F19 | -121.760 | +0.13 | +7.79 | +14.75 |
| F20 | -121.529 | -0.10 | +11.31 | +15.14 |
| F21 | -121.742 | +0.12 | +7.75 | +15.02 |
| F22 | -121.753 | +0.13 | +7.79 | +14.75 |

The Madelung potentials are Ewald sums over point charges at the other nuclei. A higher one binds electrons more tightly, but it leaves out the atom's own charge and the shapes of its neighbours, so it need not follow small shifts. Their energy, E = ½ Σ qV, is -8.63 eV per atom with the Bader charges and -27.43 with the nominal ones.

## Thermal expansion and heat capacity of polymorph S3

The phonons here are calculated in the learned interatomic potential that was used for the structure search.

### Polymorph S3

The structure (C2/c, 52 atoms) was taken from DFT and relaxed again in the learned potential, since phonons need a structure at rest in the forces that are used. Its volume went from 13.542 to 14.036 Å³ per atom, a change of 3.7%, and the furthest that an atom moved within the cell was 0.052 Å. The conventional cell is then a = 10.423, b = 31.528 and c = 5.072 Å, with α = 90.0°, β = 118.9° and γ = 90.0°.

The force constants come from moving each of the 52 atoms of the primitive cell by ±0.02 Å along three axes, in a supercell of 2704 atoms whose shortest repeat is 36.2 Å. On a mesh of 12×6×4 wave vectors, which avoids Γ, the frequencies reach 24.10 THz and average 9.48 THz. As interpolated, the lowest is imaginary, at 0.42i THz, and the 0.04% of the modes that are imaginary or under 0.1 THz are left out of every sum.

The softest interpolated modes were calculated again in supercells that hold their wave vectors, which are given in the conventional cell's reciprocal axes.

| q | Atoms in the supercell | Lowest mode as interpolated (THz) | Calculated directly (THz) |
| --- | --- | --- | --- |
| (3/13, 1, −2/13) | 676 | 0.47i | 0.49 |
| (−1/4, −1, 1/8) | 416 | 0.42i | 0.48 |

The harmonic modes give the following.

| T (K) | Heat capacity at a fixed cell (J/(K mol of atoms)) | Vibrational entropy (J/(K mol of atoms)) |
| --- | --- | --- |
| 50 | 6.60 | 4.86 |
| 100 | 11.30 | 11.00 |
| 150 | 14.39 | 16.20 |
| 200 | 16.64 | 20.66 |
| 250 | 18.37 | 24.57 |
| 300 | 19.70 | 28.04 |
| 350 | 20.71 | 31.16 |
| 400 | 21.48 | 33.97 |
| 450 | 22.07 | 36.54 |
| 500 | 22.53 | 38.89 |
| 600 | 23.18 | 43.06 |
| 700 | 23.61 | 46.67 |
| 800 | 23.90 | 49.84 |
| 900 | 24.10 | 52.67 |
| 1000 | 24.25 | 55.21 |

As a test, six supercells were drawn from the harmonic phonons' own distribution of displacements, with zero-point motion. This is the rms force that the harmonic constants miss in them, as a share of the whole, at the first of 100, 300 and 600 K where it passes 40%. The test's supercell is smaller than the phonons', and has harmonic constants of its own. A large share need not shift an element's mean frequency much.

| T (K) | All atoms of S3 | F | Mo | Hf |
| --- | --- | --- | --- | --- |
| 300 | 45% | 51% | 34% | 32% |

Polymorph S3's thermal expansion couldn't be calculated. To first order, warming to 300 K would strain it by 2.3% in the mean and 2.5% along one direction, and that theory is used only up to 1.7% and 3%. On the 12×6×4 mesh that gives the expansion, which can miss softer modes between its points, its lowest interpolated branch reaches 0.42i THz, and so soft a branch can make the strains from warming far too large. With the force constants interpolated between the supercell's own wave vectors, S3 has imaginary modes down to 0.47i THz, which are left out of any sum that meets them. At q = (3/13, 1, −2/13) in the conventional cell's reciprocal axes, interpolation gives 0.47i THz, and a supercell that holds that wave vector gives 0.49 THz. So that mode is an artefact of the interpolation. False softness tends to overstate the atoms' thermal motion, and makes other values that hang on the lowest modes less sure. In S3 45% of the rms force at 300 K isn't harmonic, so its values at that temperature and above are rough. No separate long-range electric term is added to the phonons, so the splitting of longitudinal from transverse optical modes is missing at Γ and rough near it. Values above room temperature assume that the phase survives.

## Thermal conductivity of the lattice of polymorph S3

The phonons here are calculated in the learned interatomic potential that was used for the structure search.

Phonons carry heat in two ways. Each mode travels as a particle until it is scattered, which gives κ = Σ c·v·v·τ/V from its heat capacity c, group velocity v and lifetime τ. Where branches lie closer together than their widths, heat also passes between them like a wave. That second part, the coherence, comes from the terms of the Green–Kubo formula that join two different branches at one wave vector, each weighted by a Lorentzian of their difference in frequency with the sum of their widths. It is negligible in simple crystals, but its share grows with temperature, and it can dominate in large or soft cells. Both need the modes' widths, and so the cubic part of the energy.

### Polymorph S3

The structure (52 atoms in the primitive cell) is at rest in the potential, and its harmonic constants come from a supercell of 2704 atoms.

#### How anharmonic it is

Six supercells were drawn at each temperature from the harmonic phonons' own distribution of displacements, with zero-point motion and without modes under 0.3 THz. The measure is the rms of the force that the harmonic constants miss, over the rms of the whole force. The test's supercell is smaller than the phonons', and has harmonic constants of its own. Perturbation theory is taken here to be rough where that passes 0.4.

| T (K) | All atoms | F | Mo | Hf |
| --- | --- | --- | --- | --- |
| 100 | 0.243 | 0.256 | 0.223 | 0.234 |
| 300 | 0.452 | 0.515 | 0.344 | 0.325 |
| 600 | 0.626 | 0.701 | 0.434 | 0.484 |

#### Third-order force constants

Each atom of the primitive cell was moved by ±0.03 Å along each axis, together with each atom within 5.06 Å of it, in a supercell of 208 atoms. That took 74,160 supercells. From the force F on a third atom, Φ = −[F(+,+) − F(+,−) − F(−,+) + F(−,−)]/(4h²), where h is the step. The constants were kept for the 37,552 ordered sets of three atoms, the first in the primitive cell, that all lie within that range of one another. They should not depend on the order of the three, and averaging over the orders changed them by 0.17%. They should also sum to zero over any one atom, since moving the whole crystal costs nothing. The cut-off breaks that rule slightly, and restoring it changed them by 0.68%.

#### Widths

A mode decays into two others, or merges with one, at a rate given by the golden rule, and its width is that rate over 2π. The sum runs over a mesh of 72 wave vectors, of which 37 are distinct, with tetrahedra for the conservation of energy. Natural isotopes add a width that doesn't depend on temperature. Widths here are full widths in THz, and a lifetime is τ = 1/(2π × width). These are the optical modes at Γ. The rule fails for a mode that is wider than its frequency, and overstates the isotopes' width in a flat branch. No separate long-range electric term is added to the phonons, so the splitting of longitudinal from transverse optical modes is missing at Γ and rough near it.

| Mode | THz | Width at 100 K | 300 K | 600 K | From isotopes | Lifetime at 300 K (ps) |
| --- | --- | --- | --- | --- | --- | --- |
| 4 | 0.66 | 0.0461 | 0.1420 | 0.2848 | 0.0000 | 1.12 |
| 5 | 0.73 | 0.0475 | 0.1462 | 0.2933 | 0.0000 | 1.09 |
| 6 | 0.74 | 0.0273 | 0.0862 | 0.1733 | 0.0000 | 1.85 |
| 7 | 0.81 | 0.0513 | 0.1601 | 0.3214 | 0.0000 | 0.994 |
| 8 | 1.00 | 0.2092 | 0.6336 | overdamped | 0.0001 | 0.251 |
| 9 | 1.02 | 0.0677 | 0.2072 | 0.4153 | 0.0002 | 0.768 |
| 10 | 1.07 | 0.0630 | 0.1960 | 0.3936 | 0.0001 | 0.812 |
| 11 | 1.09 | 0.1963 | 0.5934 | overdamped | 0.0002 | 0.268 |
| 12 | 1.16 | 0.0436 | 0.1357 | 0.2727 | 0.0002 | 1.17 |
| 13 | 1.28 | 0.0740 | 0.2299 | 0.4617 | 0.0002 | 0.691 |
| 14 | 1.29 | 0.0872 | 0.2708 | 0.5435 | 0.0003 | 0.587 |
| 15 | 1.43 | 0.0495 | 0.1538 | 0.3088 | 0.0004 | 1.03 |
| 16 | 1.45 | 0.0495 | 0.1581 | 0.3187 | 0.0002 | 1.01 |
| 17 | 1.56 | 0.0405 | 0.1282 | 0.2580 | 0.0001 | 1.24 |
| 18 | 1.58 | 0.0481 | 0.1493 | 0.3000 | 0.0001 | 1.07 |
| 19 | 1.61 | 0.0361 | 0.1130 | 0.2273 | 0.0004 | 1.40 |
| 20 | 1.80 | 0.0569 | 0.1806 | 0.3635 | 0.0004 | 0.879 |
| 21 | 1.80 | 0.0540 | 0.1722 | 0.3471 | 0.0005 | 0.922 |
| 22 | 1.83 | 0.0808 | 0.2541 | 0.5115 | 0.0005 | 0.625 |
| 23 | 1.84 | 0.0545 | 0.1773 | 0.3585 | 0.0005 | 0.895 |
| 24 | 1.85 | 0.0894 | 0.2773 | 0.5570 | 0.0003 | 0.573 |
| 25 | 1.86 | 0.0610 | 0.1904 | 0.3827 | 0.0001 | 0.836 |
| 26 | 1.93 | 0.0852 | 0.2663 | 0.5353 | 0.0003 | 0.597 |
| 27 | 2.02 | 0.0619 | 0.2002 | 0.4042 | 0.0001 | 0.795 |
| 28 | 2.11 | 0.0911 | 0.2990 | 0.6036 | 0.0000 | 0.532 |
| 29 | 2.17 | 0.0471 | 0.1473 | 0.2961 | 0.0000 | 1.08 |
| 30 | 2.18 | 0.1203 | 0.3814 | 0.7674 | 0.0000 | 0.417 |
| 31 | 2.20 | 0.0561 | 0.1823 | 0.3678 | 0.0000 | 0.873 |
| 32 | 2.25 | 0.1148 | 0.3589 | 0.7211 | 0.0000 | 0.443 |
| 33 | 2.28 | 0.0872 | 0.2753 | 0.5539 | 0.0000 | 0.578 |
| 34 | 2.29 | 0.1067 | 0.3347 | 0.6730 | 0.0000 | 0.475 |
| 35 | 2.39 | 0.1324 | 0.4181 | 0.8410 | 0.0000 | 0.381 |
| 36 | 2.46 | 0.1638 | 0.5015 | 1.0054 | 0.0000 | 0.317 |
| 37 | 2.54 | 0.1110 | 0.3470 | 0.6972 | 0.0000 | 0.459 |
| 38 | 2.56 | 0.1839 | 0.5654 | 1.1340 | 0.0000 | 0.282 |
| 39 | 2.65 | 0.1757 | 0.5415 | 1.0865 | 0.0000 | 0.294 |
| 40 | 2.69 | 0.1847 | 0.5726 | 1.1496 | 0.0000 | 0.278 |
| 41 | 3.23 | 0.1348 | 0.4140 | 0.8312 | 0.0000 | 0.384 |
| 42 | 3.35 | 0.1221 | 0.3991 | 0.8076 | 0.0001 | 0.399 |
| 43 | 3.49 | 0.0900 | 0.2800 | 0.5633 | 0.0000 | 0.568 |
| 44 | 3.52 | 0.0961 | 0.3044 | 0.6153 | 0.0000 | 0.523 |
| 45 | 3.64 | 0.0998 | 0.3070 | 0.6170 | 0.0001 | 0.518 |
| 46 | 3.84 | 0.0474 | 0.1450 | 0.2942 | 0.0000 | 1.10 |
| 47 | 3.93 | 0.0743 | 0.2188 | 0.4396 | 0.0000 | 0.727 |
| 48 | 3.95 | 0.0733 | 0.2186 | 0.4411 | 0.0000 | 0.728 |
| 49 | 3.97 | 0.0738 | 0.2176 | 0.4363 | 0.0000 | 0.731 |
| 50 | 4.07 | 0.0751 | 0.2254 | 0.4525 | 0.0005 | 0.704 |
| 51 | 4.07 | 0.0508 | 0.1598 | 0.3234 | 0.0000 | 0.995 |
| 52 | 4.09 | 0.0813 | 0.2334 | 0.4668 | 0.0000 | 0.682 |
| 53 | 4.20 | 0.0569 | 0.1716 | 0.3455 | 0.0000 | 0.927 |
| 54 | 4.26 | 0.1064 | 0.3076 | 0.6147 | 0.0001 | 0.517 |
| 55 | 4.30 | 0.1490 | 0.4227 | 0.8421 | 0.0000 | 0.377 |
| 56 | 4.31 | 0.1061 | 0.3162 | 0.6336 | 0.0000 | 0.503 |
| 57 | 4.34 | 0.0919 | 0.2739 | 0.5498 | 0.0000 | 0.581 |
| 58 | 4.34 | 0.0888 | 0.2613 | 0.5239 | 0.0000 | 0.609 |
| 59 | 4.41 | 0.0956 | 0.2805 | 0.5621 | 0.0000 | 0.567 |
| 60 | 4.42 | 0.1173 | 0.3293 | 0.6552 | 0.0000 | 0.483 |
| 61 | 4.48 | 0.0801 | 0.2391 | 0.4794 | 0.0000 | 0.666 |
| 62 | 4.57 | 0.1130 | 0.3320 | 0.6643 | 0.0000 | 0.479 |
| 63 | 4.61 | 0.1478 | 0.4630 | 0.9347 | 0.0000 | 0.344 |
| 64 | 4.66 | 0.0628 | 0.2178 | 0.4452 | 0.0000 | 0.731 |
| 65 | 4.70 | 0.1301 | 0.4663 | 0.9573 | 0.0000 | 0.341 |
| 66 | 4.88 | 0.0883 | 0.3010 | 0.6144 | 0.0000 | 0.529 |
| 67 | 5.37 | 0.0374 | 0.1293 | 0.2651 | 0.0012 | 1.22 |
| 68 | 5.64 | 0.0467 | 0.1834 | 0.3819 | 0.0000 | 0.868 |
| 69 | 5.93 | 0.2236 | 0.6392 | 1.2750 | 0.0000 | 0.249 |
| 70 | 6.01 | 0.1049 | 0.3154 | 0.6330 | 0.0002 | 0.504 |
| 71 | 6.60 | 0.0966 | 0.2746 | 0.5473 | 0.0000 | 0.580 |
| 72 | 7.33 | 0.0221 | 0.0722 | 0.1463 | 0.0000 | 2.20 |
| 73 | 7.41 | 0.0176 | 0.0601 | 0.1222 | 0.0032 | 2.51 |
| 74 | 7.42 | 0.0138 | 0.0490 | 0.1001 | 0.0061 | 2.89 |
| 75 | 7.43 | 0.0276 | 0.0843 | 0.1695 | 0.0071 | 1.74 |
| 76 | 7.45 | 0.0192 | 0.0639 | 0.1296 | 0.0043 | 2.34 |
| 77 | 7.50 | 0.0161 | 0.0541 | 0.1097 | 0.0045 | 2.72 |
| 78 | 7.52 | 0.0181 | 0.0624 | 0.1271 | 0.0066 | 2.31 |
| 79 | 7.63 | 0.0262 | 0.0855 | 0.1733 | 0.0014 | 1.83 |
| 80 | 7.64 | 0.0275 | 0.0844 | 0.1697 | 0.0048 | 1.78 |
| 81 | 7.67 | 0.0368 | 0.1118 | 0.2246 | 0.0043 | 1.37 |
| 82 | 7.75 | 0.0362 | 0.1182 | 0.2395 | 0.0063 | 1.28 |
| 83 | 7.87 | 0.0381 | 0.1128 | 0.2262 | 0.0033 | 1.37 |
| 84 | 7.89 | 0.0346 | 0.1130 | 0.2287 | 0.0054 | 1.34 |
| 85 | 8.00 | 0.0330 | 0.0982 | 0.1967 | 0.0015 | 1.60 |
| 86 | 8.10 | 0.0211 | 0.0643 | 0.1292 | 0.0105 | 2.13 |
| 87 | 8.16 | 0.0333 | 0.0923 | 0.1837 | 0.0088 | 1.57 |
| 88 | 8.23 | 0.0236 | 0.0665 | 0.1323 | 0.0041 | 2.25 |
| 89 | 8.30 | 0.0331 | 0.0932 | 0.1855 | 0.0029 | 1.66 |
| 90 | 8.39 | 0.1001 | 0.2972 | 0.5984 | 0.0000 | 0.535 |
| 91 | 9.24 | 0.0646 | 0.1997 | 0.4076 | 0.0000 | 0.797 |
| 92 | 9.33 | 0.1129 | 0.2681 | 0.5217 | 0.0000 | 0.594 |
| 93 | 9.35 | 0.0471 | 0.1405 | 0.2853 | 0.0000 | 1.13 |
| 94 | 9.36 | 0.0374 | 0.0924 | 0.1805 | 0.0000 | 1.72 |
| 95 | 9.37 | 0.0660 | 0.1592 | 0.3105 | 0.0000 | 0.999 |
| 96 | 9.40 | 0.0673 | 0.1653 | 0.3231 | 0.0000 | 0.963 |
| 97 | 9.41 | 0.0360 | 0.0888 | 0.1737 | 0.0000 | 1.79 |
| 98 | 9.42 | 0.0515 | 0.1248 | 0.2435 | 0.0000 | 1.27 |
| 99 | 9.43 | 0.0534 | 0.1702 | 0.3500 | 0.0000 | 0.935 |
| 100 | 9.48 | 0.0531 | 0.1311 | 0.2561 | 0.0000 | 1.21 |
| 101 | 9.49 | 0.0701 | 0.1690 | 0.3304 | 0.0000 | 0.942 |
| 102 | 9.50 | 0.0352 | 0.0858 | 0.1675 | 0.0000 | 1.85 |
| 103 | 9.51 | 0.0424 | 0.1045 | 0.2043 | 0.0000 | 1.52 |
| 104 | 9.52 | 0.0697 | 0.1649 | 0.3207 | 0.0000 | 0.965 |
| 105 | 9.54 | 0.0547 | 0.1303 | 0.2535 | 0.0000 | 1.22 |
| 106 | 9.56 | 0.0901 | 0.2184 | 0.4260 | 0.0000 | 0.729 |
| 107 | 9.60 | 0.0700 | 0.1705 | 0.3326 | 0.0000 | 0.934 |
| 108 | 9.63 | 0.0531 | 0.1283 | 0.2501 | 0.0000 | 1.24 |
| 109 | 9.71 | 0.0482 | 0.1182 | 0.2309 | 0.0000 | 1.35 |
| 110 | 10.63 | 0.0855 | 0.2545 | 0.5124 | 0.0000 | 0.625 |
| 111 | 10.96 | 0.1297 | 0.3605 | 0.7310 | 0.0000 | 0.441 |
| 112 | 11.90 | 0.1511 | 0.3485 | 0.6755 | 0.0000 | 0.457 |
| 113 | 13.75 | 0.0879 | 0.2715 | 0.5499 | 0.0000 | 0.586 |
| 114 | 14.96 | 0.0867 | 0.1763 | 0.3332 | 0.0001 | 0.902 |
| 115 | 15.18 | 0.0956 | 0.2030 | 0.3860 | 0.0003 | 0.783 |
| 116 | 15.96 | 0.0985 | 0.2254 | 0.4346 | 0.0001 | 0.706 |
| 117 | 19.31 | 0.0192 | 0.1025 | 0.2274 | 0.0000 | 1.55 |
| 118 | 19.32 | 0.0185 | 0.0947 | 0.2092 | 0.0001 | 1.68 |
| 119 | 19.45 | 0.0147 | 0.0807 | 0.1792 | 0.0000 | 1.97 |
| 120 | 19.46 | 0.0198 | 0.1133 | 0.2532 | 0.0000 | 1.40 |
| 121 | 19.47 | 0.0129 | 0.0713 | 0.1586 | 0.0000 | 2.23 |
| 122 | 19.52 | 0.0144 | 0.0787 | 0.1746 | 0.0000 | 2.02 |
| 123 | 19.52 | 0.0155 | 0.0864 | 0.1925 | 0.0000 | 1.84 |
| 124 | 19.54 | 0.0152 | 0.0785 | 0.1735 | 0.0000 | 2.03 |
| 125 | 19.63 | 0.0160 | 0.0851 | 0.1881 | 0.0000 | 1.87 |
| 126 | 19.68 | 0.0156 | 0.0679 | 0.1459 | 0.0004 | 2.33 |
| 127 | 19.69 | 0.0202 | 0.0856 | 0.1829 | 0.0000 | 1.86 |
| 128 | 19.74 | 0.0163 | 0.0695 | 0.1485 | 0.0002 | 2.28 |
| 129 | 19.75 | 0.0120 | 0.0573 | 0.1245 | 0.0000 | 2.78 |
| 130 | 19.77 | 0.0252 | 0.0685 | 0.1370 | 0.0004 | 2.31 |
| 131 | 20.53 | 0.0843 | 0.1420 | 0.2566 | 0.0003 | 1.12 |
| 132 | 20.90 | 0.0132 | 0.0358 | 0.0706 | 0.0006 | 4.38 |
| 133 | 21.14 | 0.0427 | 0.1198 | 0.2381 | 0.0010 | 1.32 |
| 134 | 21.20 | 0.0350 | 0.0991 | 0.1972 | 0.0126 | 1.43 |
| 135 | 21.23 | 0.0408 | 0.1121 | 0.2219 | 0.0134 | 1.27 |
| 136 | 21.25 | 0.0397 | 0.1101 | 0.2182 | 0.0106 | 1.32 |
| 137 | 21.33 | 0.0261 | 0.0792 | 0.1596 | 0.0328 | 1.42 |
| 138 | 21.43 | 0.0344 | 0.0996 | 0.1992 | 0.0144 | 1.40 |
| 139 | 21.48 | 0.0235 | 0.0656 | 0.1303 | 0.0477 | 1.40 |
| 140 | 21.53 | 0.0324 | 0.0871 | 0.1716 | 0.0264 | 1.40 |
| 141 | 21.66 | 0.0255 | 0.0693 | 0.1369 | 0.0166 | 1.85 |
| 142 | 21.82 | 0.0274 | 0.0697 | 0.1359 | 0.0192 | 1.79 |
| 143 | 22.09 | 0.0367 | 0.0873 | 0.1678 | 0.0172 | 1.52 |
| 144 | 22.18 | 0.0247 | 0.0605 | 0.1170 | 0.0162 | 2.07 |
| 145 | 22.22 | 0.0269 | 0.0677 | 0.1317 | 0.0047 | 2.20 |
| 146 | 22.40 | 0.0068 | 0.0186 | 0.0368 | 0.0001 | 8.51 |
| 147 | 22.41 | 0.0023 | 0.0065 | 0.0129 | 0.0000 | 24.4 |
| 148 | 22.42 | 0.0069 | 0.0183 | 0.0358 | 0.0001 | 8.67 |
| 149 | 22.44 | 0.0120 | 0.0277 | 0.0529 | 0.0001 | 5.72 |
| 150 | 22.46 | 0.0065 | 0.0172 | 0.0337 | 0.0000 | 9.23 |
| 151 | 22.49 | 0.0095 | 0.0249 | 0.0489 | 0.0045 | 5.41 |
| 152 | 23.27 | 0.0576 | 0.1231 | 0.2307 | 0.0329 | 1.02 |
| 153 | 23.34 | 0.0733 | 0.1512 | 0.2813 | 0.0157 | 0.954 |
| 154 | 23.42 | 0.0721 | 0.1470 | 0.2728 | 0.0121 | 1.000 |
| 155 | 23.69 | 0.2689 | 0.5001 | 0.9081 | 0.0089 | 0.313 |
| 156 | 23.84 | 0.4095 | 0.7575 | 1.3733 | 0.0135 | 0.206 |

Over the whole mesh at 300 K, with the branches numbered by frequency and the means weighted by heat capacity:

| Branch | Mean THz | Heat capacity (kJ/(m³ K)) | Mean speed (km/s) | Mean width (THz) | Particle conductivity (mW/(m K)) |
| --- | --- | --- | --- | --- | --- |
| 1 | 0.63 | 18.1 | 1.838 | 0.2640 | 34.8 |
| 2 | 0.73 | 18.6 | 1.090 | 0.2035 | 10.1 |
| 3 | 0.84 | 18.6 | 0.970 | 0.2235 | 8.8 |
| 4 | 0.91 | 18.9 | 0.725 | 0.2032 | 4.2 |
| 5 | 0.98 | 18.9 | 0.904 | 0.2185 | 6.7 |
| 6 | 1.04 | 18.9 | 0.763 | 0.2057 | 4.5 |
| 7 | 1.09 | 18.9 | 0.673 | 0.2155 | 3.1 |
| 8 | 1.14 | 18.9 | 0.693 | 0.2208 | 3.1 |
| 9 | 1.19 | 18.9 | 0.591 | 0.2209 | 2.2 |
| 10 | 1.24 | 18.9 | 0.638 | 0.1964 | 2.8 |
| 11 | 1.28 | 18.8 | 0.575 | 0.2175 | 2.2 |
| 12 | 1.34 | 18.8 | 0.629 | 0.1982 | 2.8 |
| 13 | 1.38 | 18.8 | 0.598 | 0.2104 | 2.6 |
| 14 | 1.43 | 18.8 | 0.524 | 0.1934 | 2.1 |
| 15 | 1.48 | 18.8 | 0.525 | 0.2022 | 2.0 |
| 16 | 1.52 | 18.8 | 0.394 | 0.1896 | 1.2 |
| 17 | 1.56 | 18.8 | 0.400 | 0.2029 | 1.3 |
| 18 | 1.60 | 18.8 | 0.297 | 0.2010 | 0.6 |
| 19 | 1.64 | 18.8 | 0.308 | 0.2011 | 0.6 |
| 20 | 1.68 | 18.8 | 0.355 | 0.2122 | 0.8 |
| 21 | 1.71 | 18.8 | 0.410 | 0.2318 | 0.9 |
| 22 | 1.76 | 18.8 | 0.346 | 0.2349 | 0.7 |
| 23 | 1.79 | 18.8 | 0.319 | 0.2574 | 0.5 |
| 24 | 1.83 | 18.8 | 0.293 | 0.2473 | 0.5 |
| 25 | 1.86 | 18.8 | 0.267 | 0.2454 | 0.5 |
| 26 | 1.90 | 18.8 | 0.255 | 0.2643 | 0.3 |
| 27 | 1.94 | 18.8 | 0.279 | 0.2379 | 0.4 |
| 28 | 2.01 | 18.8 | 0.296 | 0.2677 | 0.5 |
| 29 | 2.05 | 18.7 | 0.330 | 0.2978 | 0.5 |
| 30 | 2.10 | 18.7 | 0.361 | 0.2928 | 0.6 |
| 31 | 2.17 | 18.7 | 0.196 | 0.3132 | 0.2 |
| 32 | 2.22 | 18.7 | 0.243 | 0.3419 | 0.2 |
| 33 | 2.25 | 18.7 | 0.225 | 0.3444 | 0.2 |
| 34 | 2.29 | 18.7 | 0.264 | 0.3885 | 0.2 |
| 35 | 2.38 | 18.7 | 0.235 | 0.4040 | 0.2 |
| 36 | 2.44 | 18.7 | 0.168 | 0.4109 | 0.1 |
| 37 | 2.49 | 18.7 | 0.156 | 0.4147 | 0.1 |
| 38 | 2.51 | 18.7 | 0.140 | 0.4074 | 0.1 |
| 39 | 2.62 | 18.6 | 0.138 | 0.5100 | 0.0 |
| 40 | 2.71 | 18.6 | 0.154 | 0.5856 | 0.0 |
| 41 | 3.23 | 18.5 | 0.122 | 0.3862 | 0.0 |
| 42 | 3.30 | 18.5 | 0.130 | 0.3872 | 0.0 |
| 43 | 3.50 | 18.4 | 0.135 | 0.2614 | 0.1 |
| 44 | 3.60 | 18.4 | 0.245 | 0.2977 | 0.2 |
| 45 | 3.71 | 18.4 | 0.224 | 0.3266 | 0.2 |
| 46 | 3.92 | 18.3 | 0.255 | 0.2078 | 0.4 |
| 47 | 4.00 | 18.3 | 0.150 | 0.1937 | 0.1 |
| 48 | 4.02 | 18.3 | 0.123 | 0.2048 | 0.1 |
| 49 | 4.06 | 18.3 | 0.221 | 0.2293 | 0.3 |
| 50 | 4.08 | 18.3 | 0.216 | 0.2239 | 0.3 |
| 51 | 4.11 | 18.2 | 0.220 | 0.2408 | 0.3 |
| 52 | 4.15 | 18.2 | 0.259 | 0.2276 | 0.4 |
| 53 | 4.20 | 18.2 | 0.267 | 0.2389 | 0.4 |
| 54 | 4.24 | 18.2 | 0.211 | 0.2620 | 0.2 |
| 55 | 4.26 | 18.2 | 0.225 | 0.2682 | 0.3 |
| 56 | 4.30 | 18.2 | 0.160 | 0.3068 | 0.1 |
| 57 | 4.34 | 18.2 | 0.189 | 0.3087 | 0.2 |
| 58 | 4.37 | 18.2 | 0.184 | 0.3114 | 0.2 |
| 59 | 4.40 | 18.2 | 0.164 | 0.3218 | 0.1 |
| 60 | 4.44 | 18.1 | 0.198 | 0.3364 | 0.1 |
| 61 | 4.49 | 18.1 | 0.179 | 0.3486 | 0.1 |
| 62 | 4.52 | 18.1 | 0.174 | 0.3863 | 0.1 |
| 63 | 4.55 | 18.1 | 0.178 | 0.3916 | 0.1 |
| 64 | 4.57 | 18.1 | 0.193 | 0.3768 | 0.1 |
| 65 | 4.66 | 18.1 | 0.229 | 0.4026 | 0.2 |
| 66 | 4.87 | 18.0 | 0.423 | 0.3871 | 0.7 |
| 67 | 5.18 | 17.9 | 0.396 | 0.2529 | 1.2 |
| 68 | 5.39 | 17.8 | 0.580 | 0.2095 | 1.8 |
| 69 | 5.97 | 17.5 | 0.144 | 0.4454 | 0.1 |
| 70 | 6.11 | 17.5 | 0.394 | 0.2981 | 0.7 |
| 71 | 6.92 | 17.1 | 0.802 | 0.2199 | 3.1 |
| 72 | 7.42 | 16.8 | 0.260 | 0.0845 | 0.9 |
| 73 | 7.47 | 16.8 | 0.191 | 0.0716 | 0.6 |
| 74 | 7.51 | 16.8 | 0.209 | 0.0766 | 0.7 |
| 75 | 7.57 | 16.8 | 0.270 | 0.0865 | 1.0 |
| 76 | 7.61 | 16.7 | 0.315 | 0.0912 | 1.1 |
| 77 | 7.65 | 16.7 | 0.300 | 0.0994 | 1.1 |
| 78 | 7.68 | 16.7 | 0.264 | 0.1091 | 0.7 |
| 79 | 7.74 | 16.7 | 0.238 | 0.1182 | 0.5 |
| 80 | 7.77 | 16.7 | 0.278 | 0.1139 | 0.9 |
| 81 | 7.82 | 16.6 | 0.192 | 0.1165 | 0.4 |
| 82 | 7.87 | 16.6 | 0.241 | 0.1113 | 0.7 |
| 83 | 7.92 | 16.6 | 0.219 | 0.1068 | 0.5 |
| 84 | 7.96 | 16.6 | 0.285 | 0.0980 | 1.4 |
| 85 | 8.06 | 16.5 | 0.277 | 0.0854 | 1.3 |
| 86 | 8.10 | 16.5 | 0.234 | 0.0897 | 0.7 |
| 87 | 8.15 | 16.4 | 0.184 | 0.0933 | 0.4 |
| 88 | 8.18 | 16.4 | 0.192 | 0.0969 | 0.5 |
| 89 | 8.22 | 16.4 | 0.169 | 0.0998 | 0.3 |
| 90 | 8.26 | 16.4 | 0.235 | 0.1699 | 0.4 |
| 91 | 9.28 | 15.8 | 0.093 | 0.2075 | 0.1 |
| 92 | 9.31 | 15.8 | 0.091 | 0.1784 | 0.1 |
| 93 | 9.33 | 15.8 | 0.091 | 0.1675 | 0.1 |
| 94 | 9.34 | 15.8 | 0.104 | 0.1523 | 0.1 |
| 95 | 9.35 | 15.7 | 0.087 | 0.1336 | 0.1 |
| 96 | 9.37 | 15.7 | 0.106 | 0.1452 | 0.1 |
| 97 | 9.39 | 15.7 | 0.094 | 0.1425 | 0.1 |
| 98 | 9.41 | 15.7 | 0.080 | 0.1519 | 0.1 |
| 99 | 9.43 | 15.7 | 0.105 | 0.1245 | 0.1 |
| 100 | 9.45 | 15.7 | 0.087 | 0.1264 | 0.1 |
| 101 | 9.47 | 15.7 | 0.112 | 0.1529 | 0.1 |
| 102 | 9.49 | 15.7 | 0.103 | 0.1492 | 0.1 |
| 103 | 9.51 | 15.7 | 0.091 | 0.1458 | 0.1 |
| 104 | 9.53 | 15.6 | 0.109 | 0.1494 | 0.1 |
| 105 | 9.56 | 15.6 | 0.113 | 0.1479 | 0.1 |
| 106 | 9.58 | 15.6 | 0.106 | 0.1481 | 0.1 |
| 107 | 9.61 | 15.6 | 0.072 | 0.1556 | 0.0 |
| 108 | 9.63 | 15.6 | 0.103 | 0.1433 | 0.1 |
| 109 | 9.87 | 15.4 | 0.589 | 0.2150 | 1.6 |
| 110 | 10.47 | 15.1 | 0.459 | 0.2951 | 0.7 |
| 111 | 11.22 | 14.6 | 0.627 | 0.3082 | 1.2 |
| 112 | 11.80 | 14.2 | 0.319 | 0.2679 | 0.4 |
| 113 | 14.32 | 12.4 | 0.998 | 0.2251 | 3.3 |
| 114 | 14.94 | 12.0 | 0.429 | 0.2086 | 0.6 |
| 115 | 15.22 | 11.8 | 0.545 | 0.1687 | 1.5 |
| 116 | 15.76 | 11.4 | 0.538 | 0.2066 | 1.0 |
| 117 | 19.34 | 9.0 | 0.097 | 0.1131 | 0.0 |
| 118 | 19.36 | 9.0 | 0.086 | 0.1093 | 0.0 |
| 119 | 19.47 | 8.9 | 0.166 | 0.0855 | 0.2 |
| 120 | 19.49 | 8.9 | 0.176 | 0.0915 | 0.3 |
| 121 | 19.51 | 8.9 | 0.199 | 0.0850 | 0.3 |
| 122 | 19.54 | 8.9 | 0.170 | 0.0899 | 0.2 |
| 123 | 19.56 | 8.9 | 0.210 | 0.0885 | 0.4 |
| 124 | 19.60 | 8.8 | 0.183 | 0.0843 | 0.2 |
| 125 | 19.64 | 8.8 | 0.187 | 0.0824 | 0.3 |
| 126 | 19.67 | 8.8 | 0.202 | 0.0787 | 0.3 |
| 127 | 19.71 | 8.8 | 0.197 | 0.0751 | 0.3 |
| 128 | 19.75 | 8.7 | 0.195 | 0.0736 | 0.3 |
| 129 | 19.91 | 8.6 | 0.492 | 0.0532 | 2.5 |
| 130 | 19.97 | 8.6 | 0.543 | 0.0572 | 2.9 |
| 131 | 20.56 | 8.2 | 0.279 | 0.1248 | 0.5 |
| 132 | 20.85 | 8.1 | 0.314 | 0.0511 | 1.0 |
| 133 | 21.27 | 7.8 | 0.356 | 0.1251 | 0.5 |
| 134 | 21.34 | 7.8 | 0.363 | 0.1248 | 0.6 |
| 135 | 21.39 | 7.7 | 0.382 | 0.1228 | 0.6 |
| 136 | 21.46 | 7.7 | 0.449 | 0.1141 | 0.9 |
| 137 | 21.52 | 7.6 | 0.455 | 0.1147 | 0.9 |
| 138 | 21.60 | 7.6 | 0.532 | 0.1133 | 1.4 |
| 139 | 21.70 | 7.5 | 0.704 | 0.1016 | 2.4 |
| 140 | 21.77 | 7.5 | 0.762 | 0.0973 | 2.9 |
| 141 | 21.89 | 7.4 | 0.802 | 0.0922 | 3.2 |
| 142 | 22.03 | 7.4 | 0.891 | 0.0858 | 4.4 |
| 143 | 22.14 | 7.3 | 0.874 | 0.0795 | 4.7 |
| 144 | 22.35 | 7.2 | 0.472 | 0.0473 | 2.8 |
| 145 | 22.40 | 7.1 | 0.127 | 0.0206 | 0.5 |
| 146 | 22.41 | 7.1 | 0.098 | 0.0146 | 0.3 |
| 147 | 22.42 | 7.1 | 0.085 | 0.0169 | 0.2 |
| 148 | 22.44 | 7.1 | 0.102 | 0.0202 | 0.3 |
| 149 | 22.45 | 7.1 | 0.152 | 0.0270 | 0.6 |
| 150 | 22.59 | 7.0 | 0.637 | 0.0438 | 4.8 |
| 151 | 22.83 | 6.9 | 0.995 | 0.0958 | 5.8 |
| 152 | 23.08 | 6.8 | 0.745 | 0.1138 | 2.6 |
| 153 | 23.20 | 6.7 | 0.892 | 0.1393 | 3.0 |
| 154 | 23.38 | 6.6 | 0.777 | 0.2726 | 1.5 |
| 155 | 23.55 | 6.5 | 0.692 | 0.4439 | 0.5 |
| 156 | 23.69 | 6.4 | 0.781 | 0.5968 | 0.5 |

The heat capacity comes to 2.33 MJ/(m³ K), and the last column to 0.197 W/(m K). The mean mode moves at 0.33 km/s and has a width of 0.22 THz, against a mean spacing between branches of 24.10/156 = 0.15 THz. Weighted by the particle conductivity, the median speed is 1.08 km/s, the median lifetime 1.3 ps and the median mean free path 1.3 nm.

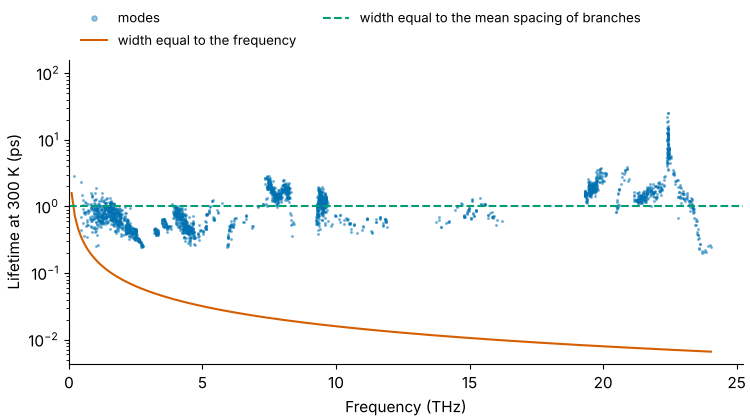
The lifetimes at 300 K of 2,500 modes of S3, picked at random from the mesh's distinct wave vectors. Modes below the dashed line overlap their neighbours, as do some above it where branches crowd. Below the solid line a mode would hardly oscillate, and none of those drawn lies there.

#### The conductivity

Conductivities are in W/(m K). x, y and z are the Cartesian axes in which the conventional cell's unit vectors are a = (−0.483, −0.876, 0.001), b = (0.000, −0.001, −1.000), c = (1.000, 0.000, 0.000).

| T (K) | xx | yy | zz | yz | xz | xy | Mean as particles | Mean between branches | Mean in total | Width ÷ frequency, capped at 100%, mean by heat capacity |
| --- | --- | --- | --- | --- | --- | --- | --- | --- | --- | --- |
| 50 | 1.121 | 0.875 | 0.451 | 0.000 | 0.000 | 0.225 | 0.665 | 0.151 | 0.815 | 2.3% |
| 100 | 0.748 | 0.568 | 0.404 | 0.000 | 0.000 | 0.106 | 0.359 | 0.214 | 0.573 | 3.8% |
| 150 | 0.655 | 0.488 | 0.405 | 0.000 | 0.000 | 0.070 | 0.268 | 0.248 | 0.516 | 4.9% |
| 200 | 0.629 | 0.470 | 0.418 | 0.000 | 0.000 | 0.052 | 0.231 | 0.275 | 0.506 | 5.8% |
| 300 | 0.626 | 0.480 | 0.450 | 0.000 | 0.000 | 0.033 | 0.197 | 0.322 | 0.519 | 7.7% |
| 400 | 0.625 | 0.492 | 0.477 | 0.000 | 0.000 | 0.024 | 0.173 | 0.359 | 0.531 | 9.5% |
| 500 | 0.622 | 0.501 | 0.499 | 0.000 | 0.000 | 0.019 | 0.152 | 0.389 | 0.541 | 11.4% |
| 600 | 0.620 | 0.511 | 0.518 | 0.000 | 0.000 | 0.015 | 0.134 | 0.416 | 0.550 | 13.3% |
| 750 | 0.624 | 0.527 | 0.545 | 0.000 | 0.000 | 0.011 | 0.113 | 0.452 | 0.565 | 16.2% |
| 900 | 0.633 | 0.545 | 0.570 | 0.000 | 0.000 | 0.009 | 0.097 | 0.486 | 0.583 | 19.1% |

At 300 K the principal values are 0.450, 0.472 and 0.633, and the terms between branches give 62% of the mean. From 300 to 600 K the mean goes as T to the power 0.08, where particles with a classical heat capacity would give −1. The value at 50 K hangs on few modes, and is the least sure.

With the heat capacity C, the mean conductivity gives the diffusivity κ/C, which sets how fast a change of temperature spreads, and the effusivity √(κC), which sets how much heat a surface takes up.

| T (K) | κ (W/(m K)) | C (MJ/(m³ K)) | Diffusivity (mm²/s) | Effusivity (W √s/(m² K)) |
| --- | --- | --- | --- | --- |
| 100 | 0.573 | 1.34 | 0.429 | 880 |
| 300 | 0.519 | 2.33 | 0.223 | 1100 |
| 600 | 0.550 | 2.74 | 0.200 | 1230 |

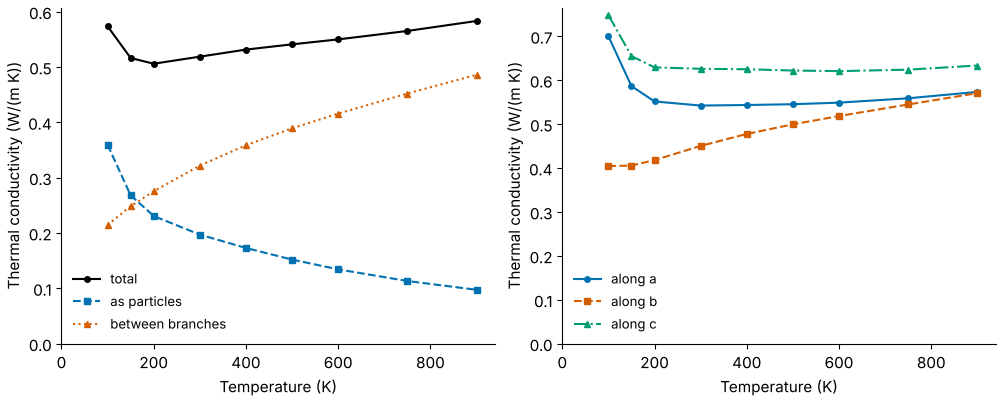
The lattice's thermal conductivity of S3, from the first run (on a mesh, with Lorentzian lines), as the mean over directions with its two parts (left), and in total along the conventional cell's axes (right).

#### Which phonons carry it

| Frequency (THz) | Particle conductivity at 300 K (mW/(m K)) |
| --- | --- |
| 0.00 to 1.20 | 77.5 |
| 1.20 to 2.40 | 25.2 |
| 2.40 to 3.61 | 0.6 |
| 3.61 to 4.81 | 4.5 |
| 4.81 to 6.01 | 3.8 |
| 6.01 to 7.21 | 3.2 |
| 7.21 to 8.41 | 14.7 |
| 8.41 to 9.62 | 1.3 |
| 9.62 to 10.82 | 2.4 |
| 10.82 to 12.02 | 1.6 |
| 12.02 to 13.22 | 0.0 |
| 13.22 to 14.42 | 2.2 |
| 14.42 to 15.62 | 3.6 |
| 15.62 to 16.83 | 0.7 |
| 16.83 to 18.03 | 0.0 |
| 18.03 to 19.23 | 0.0 |
| 19.23 to 20.43 | 8.4 |
| 20.43 to 21.63 | 6.7 |
| 21.63 to 22.84 | 29.6 |
| 22.84 to 24.04 | 11.0 |

| Mean free path up to (nm) | Share of the particle conductivity |
| --- | --- |
| 0.12 | 1.1% |
| 0.24 | 4.8% |
| 0.48 | 16.3% |
| 0.96 | 41.1% |
| 1.9 | 62.5% |
| 3.9 | 83.1% |
| 7.7 | 93.0% |

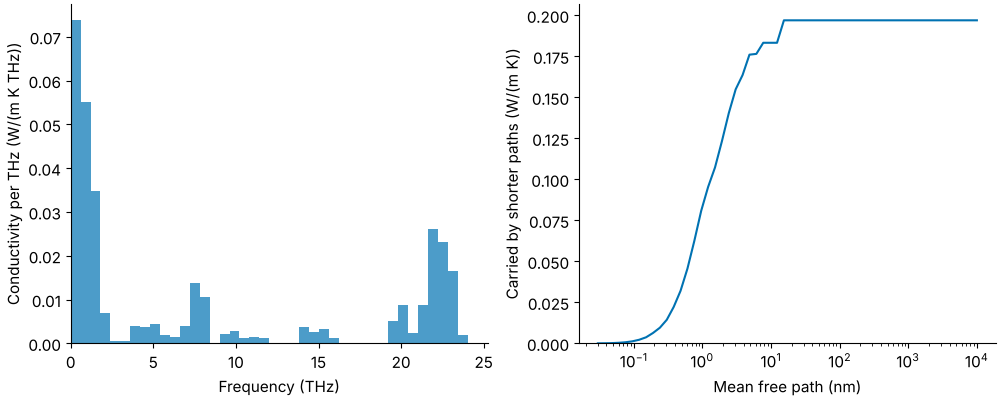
Which phonons of S3 carry the particle part of the conductivity at 300 K, by frequency (left) and accumulated over mean free path (right). Half of it comes from under 1.8 THz, and half from paths shorter than 1.3 nm.

Walls a distance L apart add a rate of about v/L to each mode. This is the mean conductivity with them, taking the terms between branches as unchanged, beside that of an isotopically pure crystal.

| T (K) | Large crystal | L = 10 nm | L = 30 nm | L = 100 nm | L = 1,000 nm | No isotopes |
| --- | --- | --- | --- | --- | --- | --- |
| 100 | 0.573 | 0.447 | 0.505 | 0.544 | 0.570 | 0.577 |
| 300 | 0.519 | 0.486 | 0.504 | 0.514 | 0.518 | 0.527 |
| 600 | 0.550 | 0.536 | 0.545 | 0.548 | 0.550 | 0.555 |

#### Convergence

At 300 K, as means over directions in W/(m K):

| Run | Wave vectors | Range of the constants (Å) | As particles | Between branches | Total |
| --- | --- | --- | --- | --- | --- |
| Main | 72 | 5.06 | 0.197 | 0.322 | 0.519 |
| Coarser mesh | 30 | 5.06 | 0.166 | 0.319 | 0.485 |
| Coarser mesh and shorter range | 30 | 4.15 | 0.186 | 0.317 | 0.502 |

The conductivity of S3 by mesh, at 300 K in W/(m K):

| Run | Wave vectors | Of those, on the line through Γ along the cell's longest repeat | Along that repeat | Along a | Along b | Along c | Mean | Largest share of the particle part in one mode and its images |
| --- | --- | --- | --- | --- | --- | --- | --- | --- |
| Main | 72 | 2 | 0.450 | 0.542 | 0.450 | 0.626 | 0.519 | 7% |
| Second run | 126 | 6 | 0.531 | 0.520 | 0.531 | 0.609 | 0.533 | 3% |

The runs' differences give an error bar on the mean at 300 K. Where the finer mesh gives more, what a mesh misses is taken to go as its spacing.

| Source | Arithmetic | Change (W/(m K)) |
| --- | --- | --- |
| Mesh, carried on to an endless one | (0.519 − 0.485)/(∛(72/30) − 1) | 0.100 |
| Range of the constants | 0.502 − 0.485 | 0.017 |

The root of the sum of their squares is 0.101 W/(m K).

A finite mesh misses the longest sound waves, and relaxation times treat collisions that keep the crystal momentum as if they resisted the flow. Both tend to make the value too low, and leaving out four-phonon scattering and defects makes it too high.

### The polymorph's values

At 300 K the mean is 0.52 ± 0.10 W/(m K). That bar is the mean's alone, and covers the mesh and the range of the third-order constants, but those constants weren't tested against DFT for S3. It doesn't cover the harmonic supercell's size, four-phonon scattering, the shift of frequencies with temperature or defects, which may matter more.

At 300 K S3 conducts 0.542, 0.450 and 0.626 W/(m K) along its conventional axes a, b and c. Half of its particle part comes from mean free paths under 1.3 nm, and grains of 30 nm would bring the mean down to 0.504 W/(m K).

A screw axis or glide plane pairs bands on the zone's faces. Where the mesh has points there, their heat can be counted as coherence, so that share may be too high and the particle part too low. The total is hardly affected, but the figures for grains and free paths rest on the particle part. The main mesh of S3 misses the sound waves that run straight along the cell's longest repeat. It gives 0.450 W/(m K) that way at 300 K, against 0.531 on 126 wave vectors, which include them, and the mean goes from 0.519 to 0.533. A mesh that is fine along that line and coarse across it can overstate those waves instead. The bar doesn't cover this, and the anisotropy and the course with temperature in that direction are no surer than these differences. The formula for the coherence counts beating within one layer, chain or molecular unit as flow, even where no force joins that unit to the next. So it can overstate the conductivity across weak bonds, and with it the mean, which the bar doesn't cover. With the force constants interpolated between the supercell's own wave vectors, S3 has imaginary modes down to 0.47i THz, which are left out of any sum that meets them. At q = (3/13, 1, −2/13) in the conventional cell's reciprocal axes, interpolation gives 0.47i THz, and a supercell that holds that wave vector gives 0.49 THz. So that mode is an artefact of the interpolation. False softness tends to overstate the atoms' thermal motion, and makes other values that hang on the lowest modes less sure. In S3 45% of the rms force at 300 K isn't harmonic, so its values at that temperature and above are rough. No separate long-range electric term is added to the phonons, so the splitting of longitudinal from transverse optical modes is missing at Γ and rough near it. The values are for a perfect crystal, and assume that the phase survives at each temperature.

The terms between branches here have Lorentzian lines, which overstate the pairs of modes that lie far apart in frequency. A rough test took the modes as damped oscillators instead, with 16 wave vectors, a small supercell and the widths found before. At 300 K it lowers the mean conductivity of S3 by 10%, or 11% in the worst direction. So the values with Lorentzians are probably too high by about that much, which their bars don't cover.

These values are the first run's, whose Lorentzian lines overstate the terms between branches. Those of the later run, with no mesh and with damped oscillators, replace them.

Further known sources of error: the mesh of k-points or wave vectors; the Lorentzian lines, which overstate the terms between branches.

## Inelastic neutron scattering of polymorph S3

The phonons here are calculated in the learned interatomic potential that was used for the structure search.

A neutron that creates a phonon loses that phonon's energy, so the scattering at each momentum transfer Q maps the spectrum. For one mode of angular frequency ω and eigenvector e, the strength is |Σ b·exp(−Q·U·Q/2)·(Q·e)/√m|²·(n + 1)·ħ/(2ω). Σ runs over the primitive cell's N atoms, b is the natural element's coherent scattering length in pymatgen's table, U the atom's mean square displacement, m its mass and n the mode's occupation. The dynamical matrix is taken at Q with the atoms' positions in its phases, so e already holds the phase factor through which the atoms interfere. S(Q, E) is the sum of the strengths in an energy bin, averaged over the directions of Q, and divided by N and by the bin's width. Modes under 0.1 THz are left out.

### Polymorph S3

The phonons are the learned potential's, from a supercell of 2704 atoms. In each of 40 shells of Q, 0.25 1/Å thick, 100 vectors were drawn at random. The table gives S(Q, E) in thousandths of fm² per meV and atom, averaged over ranges of Q in 1/Å. Empty rows are skipped. Below the optical modes the scattering comes from few of the vectors, and is the least sure. Warming fills the low modes, but its thermal factor also weakens every one-phonon line, so the warm spectrum can lie under the cold one at high energies.

| Energy (meV) | 20 K, Q 0 to 2 | 20 K, Q 2 to 4 | 20 K, Q 4 to 6 | 20 K, Q 6 to 8 | 20 K, Q 8 to 10 | 300 K, Q 2 to 10 |
| --- | --- | --- | --- | --- | --- | --- |
| 0.0 to 2.6 | 3.5 | 53.9 | 90.0 | 220.0 | 253.8 | 371.4 |
| 2.6 to 5.2 | 10.6 | 119.4 | 276.0 | 479.1 | 615.7 | 559.9 |
| 5.2 to 7.8 | 14.3 | 148.3 | 340.0 | 560.2 | 706.4 | 421.7 |
| 7.8 to 10.4 | 6.6 | 99.1 | 235.9 | 379.7 | 484.7 | 196.6 |
| 10.4 to 13.0 | 0.9 | 20.4 | 45.5 | 78.7 | 96.3 | 35.8 |
| 13.0 to 15.5 | 2.4 | 22.8 | 56.1 | 97.3 | 122.8 | 44.7 |
| 15.5 to 18.1 | 5.1 | 56.5 | 133.5 | 211.4 | 272.9 | 68.8 |
| 18.1 to 20.7 | 4.3 | 28.1 | 72.7 | 119.0 | 155.0 | 37.2 |
| 20.7 to 23.3 | 0.7 | 6.1 | 14.2 | 21.1 | 28.6 | 9.9 |
| 23.3 to 25.9 | 0.8 | 6.2 | 13.4 | 23.6 | 34.8 | 8.5 |
| 25.9 to 28.5 | 0.2 | 1.1 | 2.9 | 5.0 | 6.9 | 1.9 |
| 28.5 to 31.1 | 0.9 | 6.6 | 15.8 | 26.8 | 38.7 | 7.1 |
| 31.1 to 33.7 | 3.8 | 23.4 | 56.6 | 99.6 | 127.4 | 22.5 |
| 33.7 to 36.3 | 1.2 | 6.6 | 15.8 | 29.3 | 38.5 | 6.6 |
| 36.3 to 38.9 | 2.8 | 11.2 | 31.0 | 50.2 | 59.7 | 9.2 |
| 38.9 to 41.5 | 6.3 | 21.2 | 55.0 | 92.3 | 122.1 | 17.9 |
| 41.5 to 44.0 | 0.2 | 2.2 | 5.1 | 8.8 | 12.6 | 3.3 |
| 44.0 to 46.6 | 0.2 | 1.0 | 2.7 | 4.9 | 6.7 | 1.7 |
| 46.6 to 49.2 | 0.4 | 2.2 | 5.6 | 9.6 | 14.5 | 3.4 |
| 54.4 to 57.0 | 0.0 | 0.0 | 0.0 | 0.1 | 0.3 | 0.0 |
| 57.0 to 59.6 | 0.1 | 0.6 | 1.3 | 2.8 | 3.9 | 0.9 |
| 59.6 to 62.2 | 0.3 | 1.5 | 4.3 | 6.9 | 9.8 | 2.4 |
| 62.2 to 64.8 | 0.3 | 1.3 | 4.3 | 7.2 | 11.0 | 2.5 |
| 64.8 to 67.4 | 0.2 | 0.7 | 2.1 | 3.9 | 4.6 | 1.2 |
| 77.7 to 80.3 | 0.1 | 2.0 | 5.0 | 7.9 | 10.8 | 1.7 |
| 80.3 to 82.9 | 0.8 | 11.1 | 27.1 | 46.1 | 64.1 | 9.5 |
| 82.9 to 85.5 | 0.2 | 1.2 | 2.9 | 4.5 | 7.3 | 1.2 |
| 85.5 to 88.1 | 0.4 | 1.8 | 3.8 | 7.0 | 10.0 | 1.6 |
| 88.1 to 90.7 | 1.0 | 5.8 | 13.5 | 21.2 | 33.6 | 4.6 |
| 90.7 to 93.3 | 2.1 | 6.0 | 16.6 | 28.8 | 39.4 | 5.5 |
| 93.3 to 95.9 | 0.3 | 1.9 | 4.6 | 6.5 | 10.1 | 1.5 |
| 95.9 to 98.5 | 0.4 | 2.6 | 5.9 | 8.7 | 15.4 | 2.0 |
| 98.5 to 101.0 | 0.0 | 0.3 | 0.3 | 0.7 | 1.3 | 0.2 |

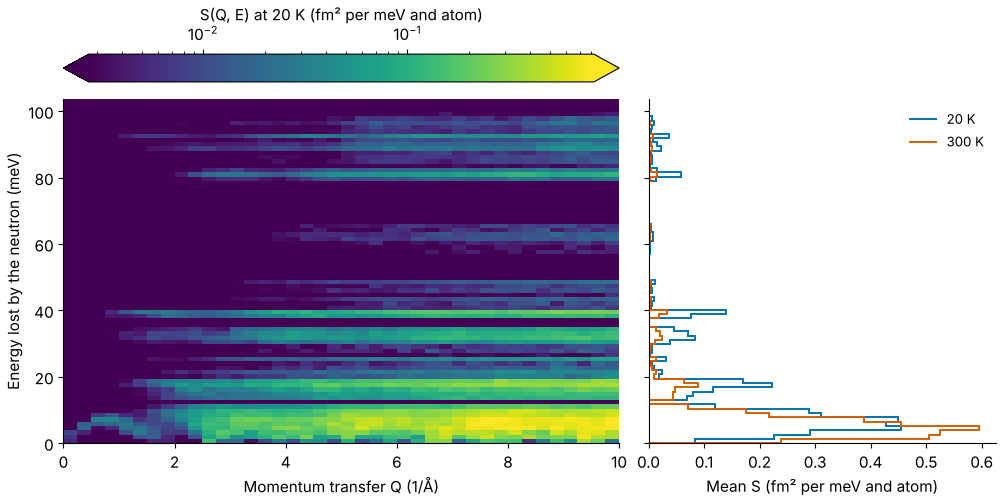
The coherent one-phonon scattering by a powder of S3 at 20 K (left, on a logarithmic scale), and its mean over Q from 2 to 10 1/Å at two temperatures (right). The speckle comes from sampling 100 vectors in each shell of Q.

These are the peaks of the mean spectrum at 20 K. A peak is a bin, 1.30 meV wide, that stands over three combined standard errors above the dip between it and any higher one. The search starts after the first bin that lies wholly above 0.1 THz, and at most the ten highest are listed.

| Energy (meV) | THz | S (fm² per meV and atom) | Standard error of S over ten batches of directions |
| --- | --- | --- | --- |
| 4.5 | 1.10 | 0.4549 | ±0.0070 |
| 17.5 | 4.23 | 0.2217 | ±0.0049 |
| 21.4 | 5.17 | 0.0250 | ±0.0006 |
| 25.3 | 6.11 | 0.0322 | ±0.0007 |
| 31.7 | 7.67 | 0.0831 | ±0.0015 |
| 39.5 | 9.55 | 0.1403 | ±0.0015 |
| 48.6 | 11.75 | 0.0111 | ±0.0003 |
| 81.0 | 19.58 | 0.0582 | ±0.0006 |
| 88.7 | 21.46 | 0.0221 | ±0.0004 |
| 92.6 | 22.40 | 0.0370 | ±0.0006 |

### Limits

As a test, six supercells were drawn from the harmonic phonons' own distribution of displacements, with zero-point motion. This is the rms force that the harmonic constants miss in them, as a share of the whole, at the first of 100, 300 and 600 K where it passes 40%. The test's supercell is smaller than the phonons', and has harmonic constants of its own. A large share need not shift an element's mean frequency much.

| T (K) | All atoms of S3 | F | Mo | Hf |
| --- | --- | --- | --- | --- |
| 300 | 45% | 51% | 34% | 32% |

The bars cover the sampling alone. Incoherent scattering, absorption, scattering by several phonons and the modes' widths are left out, as is which Q and E an instrument can reach. With the force constants interpolated between the supercell's own wave vectors, S3 has imaginary modes down to 0.47i THz, which are left out of any sum that meets them. At q = (3/13, 1, −2/13) in the conventional cell's reciprocal axes, interpolation gives 0.47i THz, and a supercell that holds that wave vector gives 0.49 THz. So that mode is an artefact of the interpolation. False softness tends to overstate the atoms' thermal motion, and makes other values that hang on the lowest modes less sure. In S3 45% of the rms force at 300 K isn't harmonic, so its values at that temperature and above are rough. No separate long-range electric term is added to the phonons, so the splitting of longitudinal from transverse optical modes is missing at Γ and rough near it.

## Powder patterns and thermal motion of polymorph S3

DFT here is VASP in r²SCAN+rVV10.

The phonons here are calculated in the learned interatomic potential that was used for the structure search.

A powder pattern is how a laboratory would recognise the phase. The lines' places follow from the cell by Bragg's law, λ = 2d sin θ, and their strengths from the structure factor F = Σ f·exp(−2π² g·U·g)·exp(2πi g·r), summed over the atoms. Here g is the reciprocal vector of length 1/d, r an atom's place, U its tensor of mean square displacements, and f its scattering strength. For X-rays f starts at the atomic number and falls with sin θ/λ, and for neutrons it's a fixed length, which doesn't grow with the atomic number. Both come from standard tables for neutral, natural atoms. The wavelength is set to λ = 1.5406 Å (copper Kα₁) throughout.

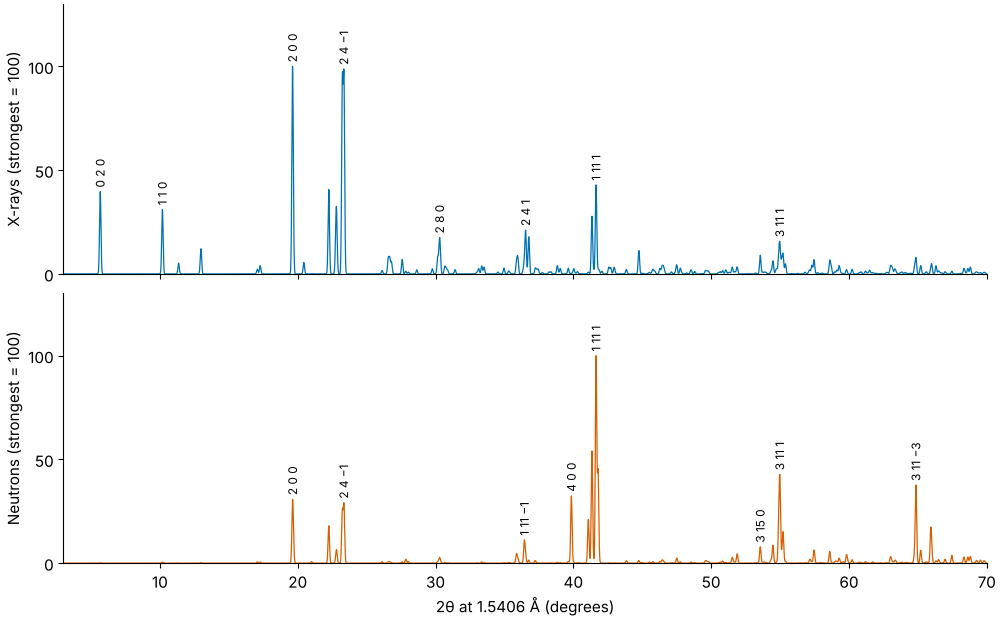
The calculated powder pattern of S3, for X-rays (top) and neutrons (bottom). Lines are given a full width of 0.12°, and some strong peaks are labelled, in the conventional cell of S3, by the reflection that adds the most at their top.

### Polymorph S3

DFT's static cell, in C2/c, has a = 10.300, b = 31.143 and c = 5.002 Å, with α = 90.0°, β = 118.6° and γ = 90.0°. No thermal expansion could be calculated for it, so that cell is used, and a warm sample's lines would shift.

#### Thermal motion

An atom of mass m has U = Σ E·e·e*/(m·ω²), averaged over the mesh's wave vectors and summed over the branches, where E is a mode's energy with its zero-point part and e the atom's part of its eigenvector. These come from the learned potential's harmonic phonons, on a mesh of 12×6×4. A finite mesh misses a little of the longest waves' motion. At 300 K the distinct sites have the following, in Å², with B = 8π²U for the mean.

| Element and Wyckoff letter | x | y | z | Least U | Middle | Greatest | Mean U | B |
| --- | --- | --- | --- | --- | --- | --- | --- | --- |
| F f | 0.1183 | 0.3377 | 0.5128 | 0.0282 | 0.0494 | 0.0644 | 0.0473 | 3.74 |
| F f | 0.3828 | 0.6627 | 0.9333 | 0.0285 | 0.0464 | 0.0549 | 0.0433 | 3.42 |
| F f | 0.3860 | 0.6193 | 0.4850 | 0.0262 | 0.0443 | 0.0549 | 0.0418 | 3.30 |
| F f | 0.1191 | 0.5679 | 0.0719 | 0.0271 | 0.0610 | 0.0639 | 0.0507 | 4.00 |
| F f | 0.3640 | 0.4260 | 0.4468 | 0.0222 | 0.0393 | 0.0476 | 0.0363 | 2.87 |
| F f | 0.1134 | 0.6108 | 0.5129 | 0.0268 | 0.0417 | 0.0672 | 0.0452 | 3.57 |
| F f | 0.6195 | 0.2977 | 0.5169 | 0.0276 | 0.0501 | 0.0664 | 0.0480 | 3.79 |
| F f | 0.8824 | 0.7455 | 0.4838 | 0.0278 | 0.0494 | 0.0643 | 0.0472 | 3.72 |
| F f | 0.3862 | 0.5183 | 0.4650 | 0.0191 | 0.0212 | 0.0355 | 0.0253 | 2.00 |
| F f | 0.1159 | 0.5274 | 0.5188 | 0.0277 | 0.0449 | 0.0631 | 0.0453 | 3.57 |
| F f | 0.1150 | 0.2959 | 0.0625 | 0.0292 | 0.0497 | 0.0614 | 0.0468 | 3.69 |
| Mo e | 0.5002 | 0.3386 | 0.2495 | 0.0232 | 0.0284 | 0.0300 | 0.0272 | 2.15 |
| Mo e | 0.9998 | 0.5688 | 0.2500 | 0.0214 | 0.0292 | 0.0300 | 0.0269 | 2.12 |
| Mo e | 0.9997 | 0.7041 | 0.7493 | 0.0237 | 0.0295 | 0.0307 | 0.0279 | 2.21 |
| Hf e | 0.5000 | 0.4629 | 0.7500 | 0.0161 | 0.0241 | 0.0254 | 0.0219 | 1.73 |

| T (K) | Mean U of F | Mean U of Mo | Mean U of Hf |
| --- | --- | --- | --- |
| 0 | 0.0062 | 0.0023 | 0.0016 |
| 100 | 0.0159 | 0.0094 | 0.0075 |
| 200 | 0.0294 | 0.0183 | 0.0146 |
| 300 | 0.0434 | 0.0273 | 0.0219 |
| 400 | 0.0575 | 0.0364 | 0.0291 |
| 600 | 0.0858 | 0.0545 | 0.0436 |
| 900 | 0.1284 | 0.0817 | 0.0654 |

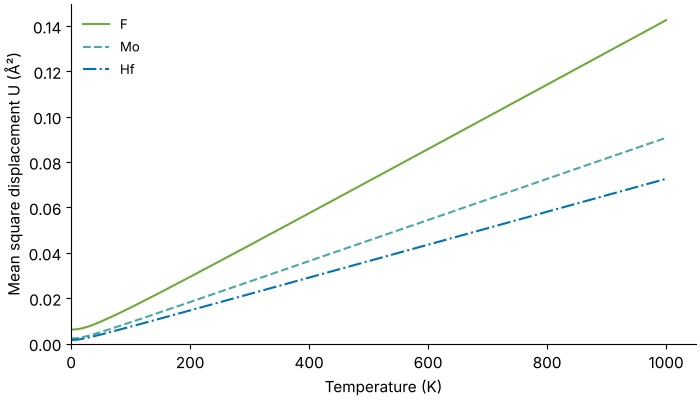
The harmonic mean square displacement along one direction in S3, averaged over directions and over each element's atoms. What remains at 0 K is zero-point motion.

#### The strongest X-ray line, worked through

For 2 0 0, d = 4.5199 Å, so 2θ = 19.63° and sin θ/λ = 0.1106 per Å. Each element's sum is over its atoms in the calculated cell of 52, and holds their phases and thermal factors.

| Element | f (electrons) | Sum, real part | Imaginary part |
| --- | --- | --- | --- |
| F | 8.16 | −3.669 | 0.000 |
| Mo | 38.11 | −5.868 | 0.000 |
| Hf | 67.06 | −1.955 | 0.000 |

Adding f times each sum gives |F| = 384.7 electrons. The line's strength is |F|² times the number of equivalent reflections, 2, times the Lorentz and polarisation factor (1 + cos²2θ)/(sin²θ·cos θ) = 65.9. Neutrons have the same form without the factor 1 + cos²2θ.

#### Lines

From 2θ = 3.1° to 70°, 128 distinct reflections reach 1% of the strongest for X-rays or for neutrons. Reflections that overlap are listed apart.

| h k l | d (Å) | 2θ (°) | Equivalents | X-ray F (electrons) | X-ray strength (strongest = 100) | Neutron F (fm) | Neutron strength (strongest = 100) |
| --- | --- | --- | --- | --- | --- | --- | --- |
| 0 2 0 | 15.5715 | 5.67 | 2 | 69.7 | 40.5 | 1.9 | 0.2 |
| 1 1 0 | 8.6812 | 10.18 | 4 | 78.6 | 31.8 | 3.7 | 0.5 |
| 0 4 0 | 7.7858 | 11.36 | 2 | 50.9 | 5.3 | 2.5 | 0.1 |
| 1 3 0 | 6.8169 | 12.98 | 4 | 62.8 | 12.4 | 3.3 | 0.2 |
| 0 6 0 | 5.1905 | 17.07 | 2 | 50.2 | 2.3 | 10.0 | 0.6 |
| 1 5 0 | 5.1287 | 17.28 | 4 | 48.3 | 4.1 | 6.4 | 0.5 |
| 2 0 0 | 4.5199 | 19.63 | 2 | 384.7 | 100.0 | 75.2 | 28.1 |
| 1 3 −1 | 4.5055 | 19.69 | 4 | 58.8 | 4.6 | 24.3 | 5.8 |
| 2 2 0 | 4.3406 | 20.44 | 4 | 67.2 | 5.6 | 3.0 | 0.1 |
| 1 7 0 | 3.9916 | 22.25 | 4 | 199.7 | 41.5 | 48.3 | 18.1 |
| 2 4 0 | 3.9087 | 22.73 | 4 | 51.2 | 2.6 | 5.1 | 0.2 |
| 1 5 −1 | 3.8992 | 22.79 | 4 | 136.9 | 18.6 | 18.5 | 2.5 |
| 0 8 0 | 3.8929 | 22.83 | 2 | 180.1 | 16.0 | 34.6 | 4.4 |
| 0 4 1 | 3.8249 | 23.24 | 4 | 310.9 | 92.0 | 58.3 | 24.4 |
| 2 4 −1 | 3.8057 | 23.36 | 4 | 315.0 | 93.4 | 62.1 | 27.4 |
| 2 6 0 | 3.4085 | 26.12 | 4 | 48.0 | 1.7 | 11.2 | 0.7 |
| 0 6 1 | 3.3527 | 26.57 | 4 | 102.1 | 7.5 | 9.9 | 0.5 |
| 2 6 −1 | 3.3392 | 26.67 | 4 | 103.0 | 7.6 | 10.5 | 0.6 |
| 1 7 −1 | 3.3236 | 26.80 | 4 | 90.9 | 5.8 | 6.2 | 0.2 |
| 1 9 0 | 3.2315 | 27.58 | 4 | 103.9 | 7.2 | 11.5 | 0.7 |
| 1 3 1 | 3.2020 | 27.84 | 4 | 45.2 | 1.3 | 19.4 | 1.9 |
| 0 10 0 | 3.1143 | 28.64 | 2 | 81.1 | 2.0 | 2.0 | 0.0 |
| 3 1 0 | 2.9992 | 29.76 | 4 | 67.8 | 2.6 | 2.3 | 0.0 |
| 1 5 1 | 2.9615 | 30.15 | 4 | 121.2 | 8.1 | 13.1 | 0.7 |
| 2 8 0 | 2.9495 | 30.28 | 4 | 150.1 | 12.2 | 21.7 | 2.0 |
| 3 5 −1 | 2.9441 | 30.33 | 4 | 124.2 | 8.3 | 16.1 | 1.1 |
| 0 8 1 | 2.9133 | 30.66 | 4 | 80.2 | 3.4 | 8.0 | 0.3 |
| 2 8 −1 | 2.9042 | 30.76 | 4 | 69.8 | 2.6 | 0.1 | 0.0 |
| 3 3 0 | 2.8937 | 30.88 | 4 | 59.4 | 1.8 | 6.0 | 0.2 |
| 1 9 −1 | 2.8451 | 31.42 | 4 | 64.9 | 2.1 | 1.2 | 0.0 |
| 1 11 0 | 2.7017 | 33.13 | 4 | 76.7 | 2.6 | 1.0 | 0.0 |
| 1 7 1 | 2.6846 | 33.35 | 4 | 94.6 | 3.9 | 12.6 | 0.6 |
| 3 7 −1 | 2.6714 | 33.52 | 4 | 87.1 | 3.3 | 7.1 | 0.2 |
| 2 10 0 | 2.5644 | 34.96 | 4 | 84.7 | 2.9 | 8.6 | 0.2 |
| 0 10 1 | 2.5406 | 35.30 | 4 | 58.0 | 1.3 | 9.3 | 0.3 |
| 2 0 −2 | 2.5012 | 35.87 | 2 | 173.7 | 5.7 | 52.3 | 4.3 |
| 3 7 0 | 2.4948 | 35.97 | 4 | 144.1 | 7.8 | 25.3 | 2.0 |
| 2 2 −2 | 2.4693 | 36.35 | 4 | 60.9 | 1.4 | 1.8 | 0.0 |
| 1 11 −1 | 2.4634 | 36.44 | 4 | 118.4 | 5.1 | 59.2 | 10.7 |
| 2 4 1 | 2.4572 | 36.54 | 4 | 238.6 | 20.6 | 30.8 | 2.9 |
| 4 4 −1 | 2.4427 | 36.76 | 4 | 226.5 | 18.3 | 22.3 | 1.5 |
| 1 9 1 | 2.4130 | 37.23 | 4 | 85.0 | 2.5 | 20.5 | 1.2 |
| 1 1 −2 | 2.4078 | 37.32 | 4 | 65.6 | 1.5 | 0.2 | 0.0 |
| 3 9 −1 | 2.4033 | 37.39 | 4 | 54.8 | 1.0 | 4.6 | 0.1 |
| 3 1 −2 | 2.3989 | 37.46 | 4 | 73.9 | 1.9 | 8.2 | 0.2 |
| 1 3 −2 | 2.3520 | 38.23 | 4 | 56.2 | 1.0 | 5.0 | 0.1 |
| 3 3 −2 | 2.3437 | 38.38 | 4 | 58.2 | 1.1 | 7.0 | 0.1 |
| 2 6 1 | 2.3173 | 38.83 | 4 | 95.1 | 2.9 | 12.2 | 0.4 |
| 1 13 0 | 2.3156 | 38.86 | 4 | 65.8 | 1.4 | 0.3 | 0.0 |
| 4 6 −1 | 2.3049 | 39.05 | 4 | 92.2 | 2.7 | 10.2 | 0.3 |
| 3 9 0 | 2.2723 | 39.63 | 4 | 97.9 | 2.9 | 17.0 | 0.8 |
| 4 0 0 | 2.2599 | 39.86 | 2 | 49.9 | 0.4 | 158.4 | 32.7 |
| 2 12 0 | 2.2505 | 40.03 | 4 | 81.0 | 1.9 | 11.7 | 0.4 |
| 4 2 0 | 2.2365 | 40.29 | 4 | 62.5 | 1.1 | 6.5 | 0.1 |
| 0 0 2 | 2.1952 | 41.09 | 2 | 80.6 | 0.9 | 131.0 | 21.2 |
| 4 0 −2 | 2.1818 | 41.35 | 2 | 454.3 | 28.4 | 211.3 | 54.4 |
| 0 2 2 | 2.1738 | 41.51 | 4 | 64.2 | 1.1 | 7.0 | 0.1 |
| 1 11 1 | 2.1669 | 41.65 | 4 | 401.4 | 43.6 | 203.8 | 100.0 |
| 4 2 −2 | 2.1605 | 41.78 | 4 | 62.9 | 1.1 | 6.1 | 0.1 |
| 3 11 −1 | 2.1597 | 41.79 | 4 | 30.8 | 0.3 | 135.1 | 43.6 |
| 2 8 1 | 2.1562 | 41.86 | 4 | 80.1 | 1.7 | 14.6 | 0.5 |
| 4 8 −1 | 2.1461 | 42.07 | 4 | 71.6 | 1.4 | 7.4 | 0.1 |
| 1 7 −2 | 2.1221 | 42.57 | 4 | 112.7 | 3.3 | 8.2 | 0.2 |
| 3 7 −2 | 2.1160 | 42.70 | 4 | 105.9 | 2.9 | 1.9 | 0.0 |
| 2 8 −2 | 2.1038 | 42.96 | 4 | 110.8 | 3.1 | 4.7 | 0.0 |
| 3 11 0 | 2.0632 | 43.84 | 4 | 95.0 | 2.2 | 22.6 | 1.1 |
| 1 15 0 | 2.0235 | 44.75 | 4 | 221.8 | 11.3 | 22.9 | 1.1 |
| 1 9 −2 | 1.9800 | 45.79 | 4 | 93.9 | 1.9 | 17.7 | 0.6 |
| 3 9 −2 | 1.9750 | 45.91 | 4 | 79.8 | 1.4 | 5.0 | 0.1 |
| 3 5 1 | 1.9603 | 46.28 | 4 | 111.1 | 2.6 | 20.4 | 0.8 |
| 4 8 0 | 1.9544 | 46.42 | 4 | 125.9 | 3.4 | 21.9 | 1.0 |
| 5 5 −1 | 1.9504 | 46.52 | 4 | 95.6 | 1.9 | 6.9 | 0.1 |
| 2 10 −2 | 1.9496 | 46.54 | 4 | 83.8 | 1.5 | 15.0 | 0.4 |
| 1 1 2 | 1.9278 | 47.10 | 4 | 70.4 | 1.0 | 10.5 | 0.2 |
| 0 8 2 | 1.9125 | 47.50 | 4 | 137.4 | 3.8 | 35.3 | 2.4 |
| 4 8 −2 | 1.9028 | 47.76 | 4 | 119.0 | 2.8 | 18.7 | 0.7 |
| 3 13 0 | 1.8751 | 48.51 | 4 | 74.2 | 1.1 | 14.4 | 0.4 |
| 3 7 1 | 1.8733 | 48.56 | 4 | 80.9 | 1.3 | 11.4 | 0.2 |
| 5 7 −1 | 1.8646 | 48.80 | 4 | 80.7 | 1.2 | 12.5 | 0.3 |
| 1 11 −2 | 1.8370 | 49.58 | 4 | 94.0 | 1.6 | 25.9 | 1.2 |
| 3 11 −2 | 1.8330 | 49.70 | 4 | 76.8 | 1.1 | 8.7 | 0.1 |
| 4 10 0 | 1.8290 | 49.82 | 4 | 84.1 | 1.3 | 19.9 | 0.7 |
| 2 12 −2 | 1.8005 | 50.66 | 4 | 79.7 | 1.1 | 16.9 | 0.5 |
| 0 10 2 | 1.7946 | 50.84 | 4 | 87.5 | 1.3 | 23.0 | 0.9 |
| 2 16 0 | 1.7876 | 51.05 | 4 | 87.5 | 1.3 | 14.7 | 0.4 |
| 1 7 2 | 1.7719 | 51.54 | 4 | 132.4 | 2.9 | 40.9 | 2.8 |
| 5 7 −2 | 1.7608 | 51.89 | 4 | 142.7 | 3.4 | 52.1 | 4.5 |
| 3 15 0 | 1.7096 | 53.56 | 4 | 245.5 | 9.2 | 71.3 | 8.0 |
| 1 9 2 | 1.6867 | 54.35 | 4 | 95.4 | 1.3 | 29.0 | 1.3 |
| 2 0 2 | 1.6829 | 54.48 | 2 | 292.0 | 6.3 | 106.0 | 8.6 |
| 5 7 0 | 1.6749 | 54.76 | 4 | 100.5 | 1.5 | 8.3 | 0.1 |
| 6 0 −2 | 1.6708 | 54.91 | 2 | 337.3 | 8.2 | 161.9 | 19.8 |
| 3 11 1 | 1.6685 | 54.99 | 4 | 294.4 | 12.5 | 155.3 | 36.3 |
| 4 4 1 | 1.6649 | 55.12 | 4 | 204.7 | 6.0 | 42.0 | 2.6 |
| 5 11 −1 | 1.6623 | 55.21 | 4 | 242.5 | 8.4 | 99.0 | 14.7 |
| 6 4 −1 | 1.6574 | 55.39 | 4 | 187.3 | 5.0 | 25.2 | 0.9 |
| 3 5 −3 | 1.6105 | 57.15 | 4 | 96.3 | 1.2 | 13.9 | 0.3 |
| 0 18 1 | 1.6099 | 57.17 | 4 | 46.3 | 0.3 | 32.4 | 1.5 |
| 2 4 −3 | 1.6064 | 57.31 | 4 | 168.8 | 3.7 | 8.8 | 0.1 |
| 4 4 −3 | 1.6024 | 57.46 | 4 | 215.1 | 6.0 | 64.0 | 5.7 |
| 1 15 −2 | 1.5740 | 58.60 | 4 | 225.1 | 6.3 | 64.5 | 5.7 |
| 3 15 −2 | 1.5715 | 58.70 | 4 | 174.2 | 3.8 | 5.6 | 0.0 |
| 1 19 −1 | 1.5574 | 59.29 | 4 | 176.4 | 3.8 | 39.1 | 2.0 |
| 2 8 2 | 1.5449 | 59.82 | 4 | 133.2 | 2.1 | 52.6 | 3.6 |
| 5 3 −3 | 1.5433 | 59.89 | 4 | 33.6 | 0.1 | 30.1 | 1.2 |
| 6 8 −2 | 1.5351 | 60.24 | 4 | 114.5 | 1.5 | 32.7 | 1.4 |
| 1 5 −3 | 1.5205 | 60.88 | 4 | 95.3 | 1.0 | 16.1 | 0.3 |
| 5 5 −3 | 1.5137 | 61.18 | 4 | 95.7 | 1.0 | 20.1 | 0.5 |
| 6 0 0 | 1.5066 | 61.50 | 2 | 180.9 | 1.8 | 0.0 | 0.0 |
| 1 19 1 | 1.4738 | 63.02 | 4 | 177.4 | 3.3 | 49.1 | 2.9 |
| 3 19 −1 | 1.4714 | 63.14 | 4 | 155.8 | 2.6 | 23.3 | 0.7 |
| 0 20 1 | 1.4678 | 63.31 | 4 | 115.5 | 1.4 | 23.2 | 0.7 |
| 2 20 −1 | 1.4663 | 63.38 | 4 | 121.0 | 1.5 | 30.6 | 1.1 |
| 2 18 1 | 1.4387 | 64.74 | 4 | 52.7 | 0.3 | 46.6 | 2.5 |
| 0 4 3 | 1.4384 | 64.76 | 4 | 170.1 | 2.9 | 26.0 | 0.8 |
| 3 11 −3 | 1.4365 | 64.86 | 4 | 275.1 | 7.5 | 178.8 | 37.5 |
| 6 4 −3 | 1.4296 | 65.20 | 4 | 202.4 | 4.0 | 73.3 | 6.3 |
| 0 22 0 | 1.4156 | 65.93 | 2 | 187.3 | 1.7 | 161.0 | 14.8 |
| 1 15 2 | 1.4144 | 66.00 | 4 | 209.4 | 4.2 | 67.5 | 5.2 |
| 5 15 −2 | 1.4084 | 66.31 | 4 | 171.9 | 2.8 | 22.1 | 0.6 |
| 6 8 0 | 1.4050 | 66.49 | 4 | 113.0 | 1.2 | 39.3 | 1.7 |
| 3 7 2 | 1.3961 | 66.97 | 4 | 110.2 | 1.1 | 41.3 | 1.9 |
| 7 7 −2 | 1.3872 | 67.46 | 4 | 122.1 | 1.4 | 57.8 | 3.7 |
| 1 11 −3 | 1.3715 | 68.34 | 4 | 170.2 | 2.6 | 51.8 | 2.9 |
| 5 11 −3 | 1.3665 | 68.62 | 4 | 167.8 | 2.5 | 50.9 | 2.8 |
| 5 15 0 | 1.3634 | 68.80 | 4 | 193.0 | 3.3 | 55.3 | 3.3 |
| 2 22 0 | 1.3508 | 69.53 | 4 | 89.1 | 0.7 | 37.3 | 1.5 |
| 2 22 −1 | 1.3463 | 69.80 | 4 | 79.1 | 0.5 | 31.9 | 1.1 |

### Limits

As a test, six supercells were drawn from the harmonic phonons' own distribution of displacements, with zero-point motion. This is the rms force that the harmonic constants miss in them, as a share of the whole, at the first of 100, 300 and 600 K where it passes 40%. The test's supercell is smaller than the phonons', and has harmonic constants of its own. A large share need not shift an element's mean frequency much.

| T (K) | All atoms of S3 | F | Mo | Hf |
| --- | --- | --- | --- | --- |
| 300 | 45% | 51% | 34% | 32% |

Texture, absorption, anomalous scattering and diffuse scattering are left out. No thermal expansion could be calculated for S3, so its cell is the static one, and a warm sample's lines would shift. With the force constants interpolated between the supercell's own wave vectors, S3 has imaginary modes down to 0.47i THz, which are left out of any sum that meets them. At q = (3/13, 1, −2/13) in the conventional cell's reciprocal axes, interpolation gives 0.47i THz, and a supercell that holds that wave vector gives 0.49 THz. So that mode is an artefact of the interpolation. False softness tends to overstate the atoms' thermal motion, and makes other values that hang on the lowest modes less sure. In S3 45% of the rms force at 300 K isn't harmonic, so its values at that temperature and above are rough. No separate long-range electric term is added to the phonons, so the splitting of longitudinal from transverse optical modes is missing at Γ and rough near it.

## Local structure and the atoms' vibrations of polymorph S3

The phonons here are calculated in the learned interatomic potential that was used for the structure search.

Total scattering and X-ray absorption fine structure see distances between atoms, blurred by vibration. Neighbours tend to move together, so the blur is less than their separate motions would give. For two atoms joined by the unit vector d, the mean square relative displacement is σ² = d·U₁·d + d·U₂·d − 2⟨(d·u₁)(d·u₂)⟩, where U is an atom's own mean square displacement and the last term is summed over all the phonons with their phases.

### Polymorph S3

The phonons are the learned potential's, from a supercell of 2704 atoms and a mesh of 12×6×4 wave vectors. Distances are those of its static structure, with no thermal expansion.

#### Near contacts

Each row is a set of contacts that symmetry makes equal, in the first shell of its two elements. Two elements are listed if their shortest distance is within 1.25 times the larger of their nearest-neighbour distances. A shell ends at the widest gap in their distances that begins within 1.35 times the shortest. σ² is in Å². The last column is the share of the two atoms' separate motion at 300 K that their moving together removes.

| Pair | Length (Å) | In the primitive cell | σ² at 20 K | σ² at 100 K | σ² at 200 K | σ² at 300 K | σ² at 450 K | σ² at 600 K | Correlation |
| --- | --- | --- | --- | --- | --- | --- | --- | --- | --- |
| Mo–F | 1.814 | 4 | 0.0015 | 0.0015 | 0.0015 | 0.0016 | 0.0018 | 0.0021 | 97% |
| Mo–F | 1.815 | 4 | 0.0015 | 0.0015 | 0.0015 | 0.0016 | 0.0018 | 0.0022 | 97% |
| Mo–F | 1.817 | 4 | 0.0015 | 0.0015 | 0.0015 | 0.0016 | 0.0018 | 0.0022 | 97% |
| Mo–F | 1.818 | 4 | 0.0015 | 0.0015 | 0.0015 | 0.0016 | 0.0018 | 0.0022 | 97% |
| Mo–F | 1.818 | 4 | 0.0015 | 0.0015 | 0.0015 | 0.0016 | 0.0018 | 0.0022 | 97% |
| Mo–F | 1.819 | 4 | 0.0015 | 0.0015 | 0.0015 | 0.0016 | 0.0019 | 0.0022 | 97% |
| Mo–F | 1.819 | 4 | 0.0015 | 0.0015 | 0.0015 | 0.0016 | 0.0018 | 0.0022 | 97% |
| Mo–F | 1.820 | 4 | 0.0015 | 0.0015 | 0.0015 | 0.0016 | 0.0019 | 0.0022 | 97% |
| Mo–F | 1.823 | 4 | 0.0015 | 0.0015 | 0.0016 | 0.0017 | 0.0019 | 0.0023 | 97% |
| Hf–F | 1.877 | 4 | 0.0015 | 0.0015 | 0.0015 | 0.0016 | 0.0019 | 0.0022 | 96% |
| Hf–F | 2.025 | 4 | 0.0021 | 0.0021 | 0.0023 | 0.0027 | 0.0035 | 0.0044 | 94% |
| Hf–F | 2.182 | 4 | 0.0028 | 0.0030 | 0.0037 | 0.0048 | 0.0066 | 0.0084 | 90% |

Where a shell is narrow, a measurement sees its thermal σ² and the static variance of its lengths added together. By kind, and split at any gap of over 0.2 Å, these are:

| Pair | Contacts in the primitive cell | Mean length (Å) | Static variance (Å²) | Thermal σ² at 20 K (Å²) | At 300 K | Range of lengths (Å) | Range of σ² at 300 K |
| --- | --- | --- | --- | --- | --- | --- | --- |
| Mo–F | 36 | 1.818 | 0.0000 | 0.0015 | 0.0016 | 1.814 to 1.823 | 0.0016 to 0.0017 |
| Hf–F | 12 | 2.028 | 0.0155 | 0.0021 | 0.0030 | 1.877 to 2.182 | 0.0016 to 0.0048 |

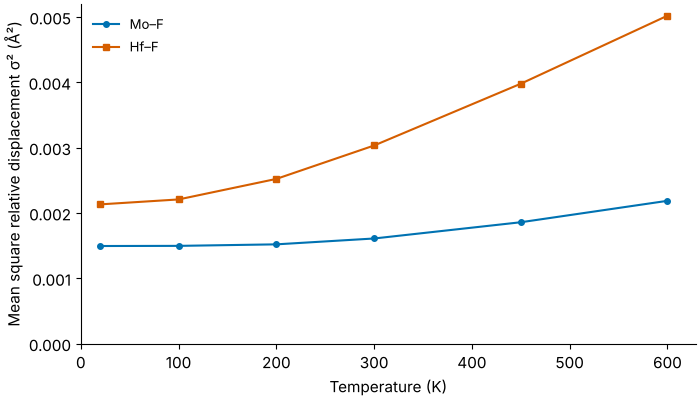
The mean σ² of each kind of near contact in S3. A stiff bond has a small value that rises slowly.

#### Pair distribution

Every pair within 13.5 Å adds a Gaussian of variance σ² at its distance. With ρᵢⱼ(r) the pairs of two elements per Å and per atom, each counted from both of its atoms, ρ the atoms per Å³ and w an element's weight, G(r) = Σ wᵢ·wⱼ·ρᵢⱼ(r)/(⟨w⟩²·r) − 4πr·ρ. Here ρ = 1/14.036. For X-rays w is taken as the atomic number, and for neutrons it is the natural element's scattering length in pymatgen's table. At 300 K, in 1/Å²:

| r (Å) | X-rays | neutrons |
| --- | --- | --- |
| 1.20 | −1.07 | −1.07 |
| 1.30 | −1.16 | −1.16 |
| 1.40 | −1.25 | −1.25 |
| 1.50 | −1.34 | −1.34 |
| 1.60 | −1.43 | −1.43 |
| 1.70 | −1.35 | −1.40 |
| 1.80 | 10.00 | 6.20 |
| 1.90 | 1.80 | 0.22 |
| 2.00 | −0.26 | −1.09 |
| 2.10 | −0.75 | −1.35 |
| 2.20 | −0.86 | −1.42 |
| 2.30 | −1.70 | −1.66 |
| 2.40 | −1.58 | −0.65 |
| 2.50 | −0.76 | 1.70 |
| 2.60 | −0.46 | 2.66 |
| 2.70 | −0.96 | 1.46 |
| 2.80 | −1.25 | 0.81 |
| 2.90 | −1.24 | 0.94 |
| 3.00 | −1.31 | 0.82 |
| 3.10 | −1.51 | 0.24 |
| 3.20 | −1.70 | −0.48 |
| 3.30 | −1.36 | −1.04 |
| 3.40 | 1.69 | −1.14 |
| 3.50 | 0.15 | −1.29 |
| 3.60 | −0.42 | −0.28 |
| 3.70 | −0.42 | −0.56 |
| 3.80 | −0.59 | −1.01 |
| 3.90 | −0.58 | −0.84 |
| 4.00 | −0.67 | −0.76 |
| 4.10 | −0.92 | −0.91 |
| 4.20 | −1.15 | −1.06 |
| 4.30 | −1.09 | −0.98 |
| 4.40 | −0.65 | −0.65 |
| 4.50 | 0.14 | −0.10 |
| 4.60 | 1.05 | 0.55 |
| 4.70 | 1.62 | 1.10 |
| 4.80 | 1.91 | 1.48 |
| 4.90 | 2.29 | 1.77 |
| 5.00 | 2.65 | 1.89 |
| 5.10 | 2.71 | 1.82 |
| 5.20 | 2.63 | 1.69 |
| 5.30 | 2.58 | 1.51 |
| 5.40 | 2.29 | 1.19 |
| 5.50 | 1.64 | 0.70 |
| 5.60 | 0.90 | 0.15 |
| 5.70 | 0.33 | −0.32 |
| 5.80 | −0.07 | −0.69 |
| 5.90 | −0.46 | −1.01 |
| 6.00 | −0.90 | −1.32 |
| 6.10 | −1.32 | −1.54 |
| 6.20 | −1.63 | −1.60 |
| 6.30 | −1.82 | −1.47 |
| 6.40 | −1.92 | −1.21 |
| 6.50 | −1.92 | −0.89 |
| 6.60 | −1.80 | −0.57 |
| 6.70 | −1.53 | −0.26 |
| 6.80 | −1.11 | 0.06 |
| 6.90 | −0.61 | 0.42 |
| 7.00 | −0.15 | 0.81 |
| 7.10 | 0.21 | 1.18 |
| 7.20 | 0.48 | 1.46 |
| 7.30 | 0.68 | 1.59 |
| 7.40 | 0.77 | 1.52 |
| 7.50 | 0.60 | 1.24 |
| 7.60 | 0.10 | 0.78 |
| 7.70 | −0.58 | 0.19 |
| 7.80 | −1.08 | −0.43 |
| 7.90 | −1.27 | −0.98 |
| 8.00 | −1.34 | −1.42 |

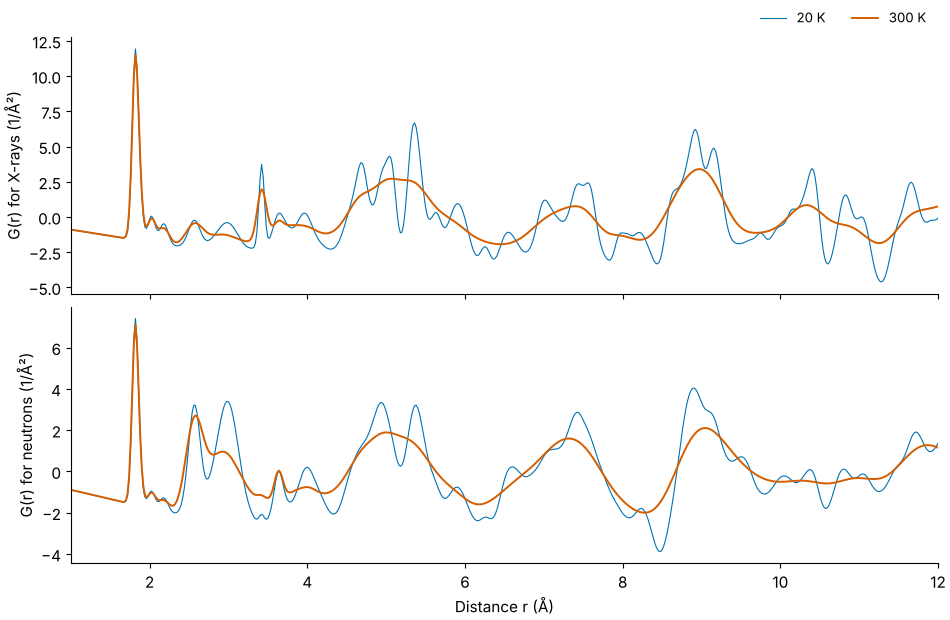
The reduced pair distribution function of S3 at 20 and 300 K, weighted for X-rays and for neutrons. The peaks' widths come from harmonic vibration alone, with no instrument's blur.

#### Kinetic energies and isotopes

An atom's kinetic energy K is half of its share of every mode's energy, and its mean force constant is its mass times its mean square angular frequency. K exceeds the classical 3kT/2 by an amount that, when hot, goes as the force constant over the mass, so among one element's sites the stiffest draws the heavy isotopes most. Modes too soft to count elsewhere are given their classical energy here. For a nominal isotope one unit heavier than the element's mean mass m, whether or not it has one, ln β = (K/kT − 3/2)/(m + 1), to first order in the mass. For the first site below at 300 K that is (50.017/25.852 − 1.5)/(19.00 + 1) = 21.74×10⁻³. Between two phases at equilibrium the difference of their 1000 ln β is the vibrational part of the fractionation, per thousand. In the heaviest elements the nucleus's size matters more.

| Element | Atoms | Nearest neighbour (Å) | K at 20 K (meV) | K at 300 K | K at 600 K | Force constant (N/m) | 1000 ln β at 300 K | At 600 K |
| --- | --- | --- | --- | --- | --- | --- | --- | --- |
| F | 4 | 1.818 | 30.499 | 50.017 | 83.781 | 195 | 21.74 | 6.02 |
| F | 4 | 1.815 | 30.873 | 50.159 | 83.862 | 198 | 22.01 | 6.10 |
| F | 4 | 1.823 | 30.524 | 49.828 | 83.654 | 191 | 21.37 | 5.90 |
| F | 4 | 1.819 | 30.239 | 49.937 | 83.735 | 194 | 21.59 | 5.98 |
| F | 4 | 1.877 | 28.195 | 48.791 | 83.084 | 173 | 19.37 | 5.35 |
| F | 4 | 1.814 | 30.914 | 50.218 | 83.899 | 199 | 22.13 | 6.13 |
| F | 4 | 1.817 | 30.587 | 50.067 | 83.809 | 196 | 21.84 | 6.05 |
| F | 4 | 1.819 | 30.586 | 50.030 | 83.784 | 195 | 21.76 | 6.02 |
| F | 4 | 2.025 | 31.433 | 48.143 | 82.493 | 152 | 18.11 | 4.77 |
| F | 4 | 1.820 | 30.492 | 49.938 | 83.727 | 193 | 21.59 | 5.97 |
| F | 4 | 1.818 | 30.577 | 50.021 | 83.780 | 195 | 21.75 | 6.02 |
| Mo | 2 | 1.815 | 27.300 | 49.502 | 83.570 | 958 | 4.28 | 1.20 |
| Mo | 2 | 1.814 | 27.329 | 49.531 | 83.588 | 961 | 4.29 | 1.20 |
| Mo | 2 | 1.818 | 27.271 | 49.509 | 83.576 | 959 | 4.28 | 1.20 |
| Hf | 2 | 1.877 | 14.580 | 42.404 | 79.506 | 568 | 0.78 | 0.21 |

### Limits

As a test, six supercells were drawn from the harmonic phonons' own distribution of displacements, with zero-point motion. This is the rms force that the harmonic constants miss in them, as a share of the whole, at the first of 100, 300 and 600 K where it passes 40%. The test's supercell is smaller than the phonons', and has harmonic constants of its own. A large share need not shift an element's mean frequency much.

| T (K) | All atoms of S3 | F | Mo | Hf |
| --- | --- | --- | --- | --- |
| 300 | 45% | 51% | 34% | 32% |

The motion is harmonic, so the peaks are symmetric. These values have no error bar of their own. With the force constants interpolated between the supercell's own wave vectors, S3 has imaginary modes down to 0.47i THz, which are left out of any sum that meets them. At q = (3/13, 1, −2/13) in the conventional cell's reciprocal axes, interpolation gives 0.47i THz, and a supercell that holds that wave vector gives 0.49 THz. So that mode is an artefact of the interpolation. False softness tends to overstate the atoms' thermal motion, and makes other values that hang on the lowest modes less sure. In S3 45% of the rms force at 300 K isn't harmonic, so its values at that temperature and above are rough. No separate long-range electric term is added to the phonons, so the splitting of longitudinal from transverse optical modes is missing at Γ and rough near it.

## Optical properties of HfMo3F22 in polymorph S3

It is one ordered structure, in space group C2/c.

#### Set-up

The cell has 52 atoms, and these vectors in Å, which fix the axes x, y and z and all fractional coordinates: a₁ = (5.0025, -0.0080, -0.0016); a₂ = (-0.0510, 9.0398, -0.0057); a₃ = (-2.4787, -4.5078, 15.5752). The ground state is that of r²SCAN+rVV10 in VASP, at 600 eV on a 4×2×1 mesh, with 416 valence electrons.

```
       N       E                     dE             d eps       ncg     rms          rms(c)
DAV:   1     0.757919528710E+04    0.75792E+04   -0.24858E+05  3160   0.197E+03
DAV:   2     0.423074838900E+03   -0.71561E+04   -0.66347E+04  4032   0.124E+03
DAV:   3    -0.761149673982E+03   -0.11842E+04   -0.11694E+04  4944   0.405E+02
DAV:   4    -0.806827437717E+03   -0.45678E+02   -0.45121E+02  4888   0.110E+02
DAV:   5    -0.808249894792E+03   -0.14225E+01   -0.14145E+01  4896   0.163E+01
DAV:   6    -0.808334110115E+03   -0.84215E-01   -0.84009E-01  4896   0.389E+00    0.853E+01
DAV:   7    -0.606913246085E+03    0.20142E+03   -0.27660E+01  4016   0.413E+01    0.826E+01
DAV:   8    -0.567715905454E+03    0.39197E+02   -0.17569E+01  5336   0.227E+01    0.710E+01
DAV:   9    -0.553428781339E+03    0.14287E+02   -0.26129E+02  5496   0.909E+01    0.646E+01
DAV:  10    -0.641385565056E+03   -0.87957E+02   -0.10630E+02  5352   0.434E+01    0.103E+02
DAV:  11    -0.624440396722E+03    0.16945E+02   -0.67492E+00  4704   0.127E+01    0.103E+02
DAV:  12    -0.551417576073E+03    0.73023E+02   -0.33176E+02  5144   0.115E+02    0.963E+01
DAV:  13    -0.538497879991E+03    0.12920E+02   -0.44871E+01  4640   0.304E+01    0.684E+01
DAV:  14    -0.538735674246E+03   -0.23779E+00   -0.19008E+00  4712   0.847E+00    0.616E+01
DAV:  15    -0.541452691091E+03   -0.27170E+01   -0.24565E+01  5016   0.454E+01    0.347E+01
DAV:  16    -0.545372715903E+03   -0.39200E+01   -0.81009E+00  4616   0.124E+01    0.284E+01
DAV:  17    -0.532627944299E+03    0.12745E+02   -0.19500E+01  4568   0.246E+01    0.175E+01
DAV:  18    -0.535416412597E+03   -0.27885E+01   -0.46400E+00  4656   0.138E+01    0.152E+01
DAV:  19    -0.532950864589E+03    0.24655E+01   -0.13553E+00  4568   0.109E+01    0.135E+01
DAV:  20    -0.533636239131E+03   -0.68537E+00   -0.66831E+00  4880   0.192E+01    0.191E+01
DAV:  21    -0.531709296133E+03    0.19269E+01   -0.15308E+00  4720   0.113E+01    0.151E+01
DAV:  22    -0.531788255644E+03   -0.78960E-01   -0.45632E-01  4672   0.304E+00    0.161E+01
DAV:  23    -0.531854325546E+03   -0.66070E-01   -0.25267E-02  4656   0.174E+00    0.159E+01
DAV:  24    -0.531380934154E+03    0.47339E+00   -0.34770E-01  5216   0.551E+00    0.115E+01
DAV:  25    -0.531388627311E+03   -0.76932E-02   -0.16171E-01  4720   0.177E+00    0.969E+00
DAV:  26    -0.531409278293E+03   -0.20651E-01   -0.97807E-03  4624   0.865E-01    0.959E+00
DAV:  27    -0.531381855549E+03    0.27423E-01   -0.14328E-02  4792   0.102E+00    0.583E+00
DAV:  28    -0.531379709118E+03    0.21464E-02   -0.23560E-01  5328   0.463E+00    0.162E+00
DAV:  29    -0.531395872185E+03   -0.16163E-01   -0.78900E-02  4712   0.116E+00    0.156E+00
DAV:  30    -0.531369842027E+03    0.26030E-01   -0.61473E-02  5048   0.243E+00    0.144E+00
DAV:  31    -0.531369235748E+03    0.60628E-03   -0.41467E-02  4800   0.115E+00    0.131E+00
DAV:  32    -0.531368538189E+03    0.69756E-03   -0.45129E-03  4552   0.486E-01    0.107E+00
DAV:  33    -0.531370480003E+03   -0.19418E-02   -0.29353E-03  4864   0.427E-01    0.770E-01
DAV:  34    -0.531370221739E+03    0.25826E-03   -0.12215E-03  4856   0.199E-01    0.975E-01
DAV:  35    -0.531370662391E+03   -0.44065E-03   -0.54729E-04  4496   0.163E-01    0.101E+00
DAV:  36    -0.531367697992E+03    0.29644E-02   -0.90165E-04  4776   0.310E-01    0.123E+00
DAV:  37    -0.531365275232E+03    0.24228E-02   -0.17031E-03  5512   0.315E-01    0.103E+00
DAV:  38    -0.531364522629E+03    0.75260E-03   -0.73685E-04  5432   0.175E-01    0.687E-01
DAV:  39    -0.531363505665E+03    0.10170E-02   -0.11577E-03  5152   0.342E-01    0.445E-01
DAV:  40    -0.531363523591E+03   -0.17926E-04   -0.67017E-04  4712   0.119E-01    0.330E-01
DAV:  41    -0.531363544182E+03   -0.20591E-04   -0.32206E-05  2336   0.466E-02    0.342E-01
DAV:  42    -0.531363512603E+03    0.31579E-04   -0.13355E-05  2136   0.499E-02    0.273E-01
DAV:  43    -0.531363489267E+03    0.23336E-04   -0.24129E-04  4312   0.975E-02    0.119E-01
DAV:  44    -0.531363473024E+03    0.16243E-04   -0.24100E-05  1824   0.387E-02    0.114E-01
DAV:  45    -0.531363470280E+03    0.27443E-05   -0.12209E-05  1704   0.194E-02
   1 F= -.53136347E+03 E0= -.53136347E+03  d E =-.429176E-34
```

Its density was then held while many empty bands were found on other meshes. ε₂ is the sum of the squared dipoles of all the vertical transitions at each energy, broadened by Gaussians of 0.1 eV, since tetrahedra need too much memory in so large a cell. This treats electrons and holes as independent, so it has no excitons, no local fields and no transitions that need a phonon. These are the optical run's main settings.

```
ENCUT = 600
NBANDS = 411
ISMEAR = 0
SIGMA = 0.1
METAGGA = R2SCAN
LUSE_VDW = True
BPARAM = 11.95
CPARAM = 0.0093
ICHARG = 11
LOPTICS = True
OMEGAMAX = 120
NEDOS = 12001
CSHIFT = 1e-06
```

#### Convergence

On the 4×2×1 mesh VASP's real part begins with the static tensor:

```
  frequency dependent      REAL DIELECTRIC FUNCTION (independent particle, no local field effects) density-density
     E(ev)        X           Y           Z
    0.000000    2.990129    2.979165    2.983271
```

On the 5×3×2 mesh VASP's real part begins with the static tensor:

```
  frequency dependent      REAL DIELECTRIC FUNCTION (independent particle, no local field effects) density-density
     E(ev)        X           Y           Z
    0.000000    2.990039    2.979182    2.982959
```

| Mesh | Distinct points | Bands | Complete to (eV) | Least direct gap (eV) | ε₁(0) along x | Along y | Along z | Mean |
| --- | --- | --- | --- | --- | --- | --- | --- | --- |
| 4×2×1 | 6 | 416 | 29.36 | 4.138 | 2.990 | 2.979 | 2.983 | 2.984 |
| 5×3×2 | 16 | 416 | 29.38 | 4.138 | 2.990 | 2.979 | 2.983 | 2.984 |

A run is complete up to its top band's lowest level, measured from the valence top. VASP rounds the number of bands up to suit its processors, so two meshes can have unlike numbers. The finer mesh is the one used from here on. As a check, the static limit was also summed directly from the dipoles at the mesh's points, as ε = 1 + (8π e²/V) Σ w r²/ΔE, where r² is the squared dipole as a mean over x, y and z, with e² = 14.400 eV Å, V = 704.16 Å³ and w each point's weight with its spins. That gives 2.984, against 2.984 from VASP. Up to 27 eV, where both runs are complete, this sum is 2.890 on the coarser mesh and 2.890 on the finer. The table shows how this sum and the oscillator strengths build up with the transitions' energy.

| Up to (eV) | ε₁(0) so far | Electrons' worth of strength |
| --- | --- | --- |
| 5 | 1.098 | 1.13 |
| 6 | 1.814 | 11.85 |
| 7 | 1.971 | 14.96 |
| 8 | 1.973 | 15.03 |
| 9 | 1.999 | 16.05 |
| 10 | 2.076 | 19.66 |
| 11 | 2.378 | 36.54 |
| 12 | 2.462 | 42.06 |
| 14 | 2.550 | 49.57 |
| 16 | 2.602 | 55.56 |
| 18 | 2.654 | 63.17 |
| 20 | 2.707 | 73.05 |
| 22 | 2.764 | 85.89 |
| 24 | 2.818 | 100.33 |
| 26 | 2.872 | 117.74 |
| 28 | 2.904 | 129.39 |
| 30 | 2.928 | 139.70 |
| all | 2.984 | 183.84 |

A complete set of bands would give about the cell's 416 electrons, so 232 are missing, all in transitions above 29.38 eV. One electron's strength at the energy ΔE adds (4π e² ħ²/mV)/ΔE² = 1.96 eV²/ΔE² to the static permittivity. So the permittivity here is too low, by at most 232 × 1.96/29.38² = 0.53, and by less as far as those transitions lie higher.

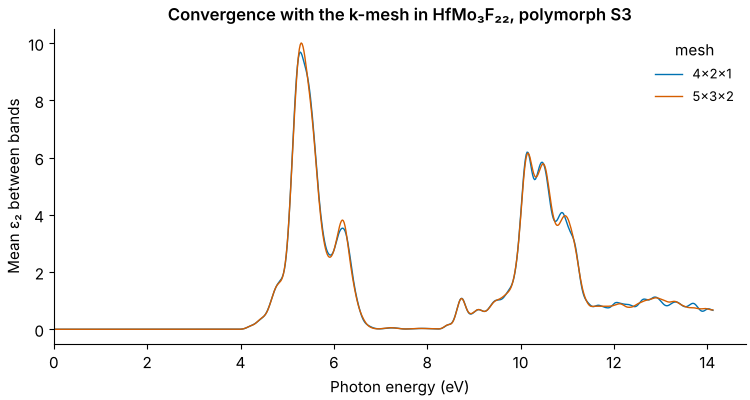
The mean ε₂ of transitions between bands on each k-mesh, as calculated, with no shift and no further smoothing.

#### The gap

The band edges were sought on the finer mesh and in a further run at the held density, at Γ and at the band edges' own points. These are VASP's levels in eV round the gap, where the edges and the least direct gap lie.

```
 k-point     2 :       0.4000    0.3333    0.0000
  band No.  band energies     occupation
    207      -2.3484      2.00000
    208      -2.3460      2.00000
    209       1.8001      0.00000
    210       1.8045      0.00000
 k-point     1 :       0.0000    0.0000    0.0000
  band No.  band energies     occupation
    207      -2.3554      2.00000
    208      -2.3531      2.00000
    209       1.7844      0.00000
    210       1.7859      0.00000
```

So r²SCAN+rVV10 has the valence top at (0.4, 0.333, 0) and the conduction bottom at Γ, and its gap is 1.7844 − (-2.3460) = 4.130 eV. The least direct gap is 4.138 eV, at Γ.

A semilocal functional tends to make gaps too narrow, so the levels were calculated again in the hybrid HSE06. A gap needs fewer k-points than a spectrum does. It was run at 500 eV on a 3×2×1 mesh, with the band edges' own points added at no weight where the mesh lacks them. r²SCAN was run first with the same settings and no rVV10, to give the starting orbitals and a gap to compare with.

```
 k-point     5 :       0.4000    0.3333    0.0000
  band No.  band energies     occupation
    207      -2.3425      2.00000
    208      -2.3402      2.00000
    209       1.8016      0.00000
    210       1.8060      0.00000
 k-point     1 :       0.0000    0.0000    0.0000
  band No.  band energies     occupation
    207      -2.3497      2.00000
    208      -2.3472      2.00000
    209       1.7855      0.00000
    210       1.7884      0.00000
```

Its gap is 1.7855 − (-2.3402) = 4.126 eV, and its least direct gap among these few points 4.133 eV. The hybrid then took these settings and cycles.

```
ENCUT = 500
NBANDS = 240
GGA = PE
LHFCALC = True
HFSCREEN = 0.20787
PRECFOCK = Fast
```

```
       N       E                     dE             d eps       ncg     rms          rms(c)
DAV:   1    -0.395561631426E+03   -0.39556E+03   -0.72353E+00  3232   0.126E+01    0.148E+02
DAV:   2    -0.395463067887E+03    0.98564E-01   -0.59277E-01  3456   0.465E+00    0.134E+02
DAV:   3    -0.395416821750E+03    0.46246E-01   -0.15039E-01  3824   0.162E+00    0.109E+02
DAV:   4    -0.395415791060E+03    0.10307E-02   -0.34027E-02  3504   0.762E-01    0.857E+01
DAV:   5    -0.395410586063E+03    0.52050E-02   -0.10869E-02  3152   0.572E-01    0.664E+01
DAV:   6    -0.395409439697E+03    0.11464E-02   -0.33670E-03  1792   0.320E-01    0.504E+01
DAV:   7    -0.395409237987E+03    0.20171E-03   -0.23796E-03  1760   0.161E-01
   1 F= -.39540924E+03 E0= -.39540924E+03  d E =-.435615E-16
```

These are its levels at every point that was run.

```
 k-point     1 :       0.0000    0.0000    0.0000
  band No.  band energies     occupation
    207      -3.3729      2.00000
    208      -3.3704      2.00000
    209       2.0960      0.00000
    210       2.0972      0.00000
 k-point     2 :       0.3333    0.0000    0.0000
  band No.  band energies     occupation
    207      -3.3924      2.00000
    208      -3.3916      2.00000
    209       2.1223      0.00000
    210       2.1307      0.00000
 k-point     3 :       0.0000    0.5000    0.0000
  band No.  band energies     occupation
    207      -3.4168      2.00000
    208      -3.4073      2.00000
    209       2.1315      0.00000
    210       2.1371      0.00000
 k-point     4 :       0.3333    0.5000    0.0000
  band No.  band energies     occupation
    207      -3.3756      2.00000
    208      -3.3679      2.00000
    209       2.1196      0.00000
    210       2.1253      0.00000
 k-point     5 :       0.4000    0.3333    0.0000
  band No.  band energies     occupation
    207      -3.3644      2.00000
    208      -3.3622      2.00000
    209       2.1119      0.00000
    210       2.1170      0.00000
```

The valence top lies at (0.4, 0.333, 0) and the conduction bottom at Γ, so the gap is 2.0960 − (-3.3622) = 5.458 eV. Among these points the least direct gap is 5.466 eV, at Γ. At the same settings the hybrid thus changes the gap by +1.332 eV. Those settings, with no rVV10, a lower cutoff and fewer points, take the gap from r²SCAN+rVV10's 4.130 to 4.126 eV, which no error bar here covers. Against the gap of the spectrum's own bands, HSE06's lies 5.4582 − 4.1304 = 1.3278 eV higher. Moving all their empty levels up by that puts their least direct gap at 4.138 + 1.328 = 5.47 eV.

For an error bar both were run again on a 2×1×1 mesh. First r²SCAN, then HSE06:

```
 k-point     3 :       0.4000    0.3333    0.0000
  band No.  band energies     occupation
    207      -2.3445      2.00000
    208      -2.3421      2.00000
    209       1.8022      0.00000
    210       1.8066      0.00000
 k-point     1 :       0.0000    0.0000    0.0000
  band No.  band energies     occupation
    207      -2.3516      2.00000
    208      -2.3490      2.00000
    209       1.7861      0.00000
    210       1.7890      0.00000
```

```
 k-point     3 :       0.4000    0.3333    0.0000
  band No.  band energies     occupation
    207      -3.3622      2.00000
    208      -3.3599      2.00000
    209       2.1120      0.00000
    210       2.1170      0.00000
 k-point     1 :       0.0000    0.0000    0.0000
  band No.  band energies     occupation
    207      -3.3754      2.00000
    208      -3.3728      2.00000
    209       2.1000      0.00000
    210       2.1003      0.00000
```

Here the gaps are 1.7861 − (-2.3421) = 4.128 eV and 2.1000 − (-3.3599) = 5.460 eV, so the hybrid's change is +1.332 eV. HSE06's gaps on the two meshes differ by |5.4582 − 5.4599| = 0.0017 eV.

Heavy atoms' orbitals make up part of the band edges, so r²SCAN was also run with spinors and spin–orbit coupling, self-consistently on a 3×2×1 mesh with the band edges' own points added. Without the coupling it gave edges that are already printed above. These are the edges with it, where each level holds one electron.

```
 k-point     5 :       0.4000    0.3333    0.0000
  band No.  band energies     occupation
    413      -2.3432      1.00000
    414      -2.3432      1.00000
    415      -2.3405      1.00000
    416      -2.3405      1.00000
    417       1.7599      0.00000
    418       1.7599      0.00000
    419       1.7667      0.00000
    420       1.7667      0.00000
 k-point     1 :       0.0000    0.0000    0.0000
  band No.  band energies     occupation
    413      -2.3509      1.00000
    414      -2.3509      1.00000
    415      -2.3481      1.00000
    416      -2.3481      1.00000
    417       1.7511      0.00000
    418       1.7511      0.00000
    419       1.7538      0.00000
    420       1.7538      0.00000
```

The gap goes from 1.7855 − (-2.3402) = 4.126 eV to 1.7511 − (-2.3405) = 4.092 eV, a change of -0.034 eV. Added to HSE06's gap, that gives 5.42 eV. The spectrum below leaves the coupling out.

#### Which transitions are allowed

A transition's oscillator strength along an axis is f = ΔE |r|² / (ħ²/2m), with r the dipole between its two states, read from VASP's file WAVEDER. It is added up over degenerate levels, for one spin. ħ²/2m is 3.810 eV Å². Here and below, physical constants are CODATA's. V1 is the highest filled band and C1 the lowest empty one. Here a transition counts as allowed if f reaches 0.05 along some axis, as forbidden if it stays under 0.001, and as weak in between. These are the lowest at the points of the further run, among those from at most the 11 highest filled bands to at most the 7 lowest empty ones, with r²SCAN+rVV10's own energies.

At Γ:

| ΔE (eV) | From | To | r² along x, y, z (Å²) | f along x | f along y | f along z | Kind |
| --- | --- | --- | --- | --- | --- | --- | --- |
| 4.138 | V1 (F p 99%) | C1+2 (Mo d 73% and F p 25%) | 0.0016, 0.0006, 0.0000 | 0.0017 | 0.0007 | 0.0000 | weak |
| 4.141 | V2 (F p 99%) | C1+2 (Mo d 73% and F p 25%) | 0.0001, 0.0000, 0.0000 | 0.0001 | 0.0000 | 0.0000 | forbidden |
| 4.177 | V1 (F p 99%) | C3 (Mo d 72% and F p 27%) | 0.0000, 0.0000, 0.0000 | 0.0000 | 0.0000 | 0.0000 | forbidden |
| 4.179 | V2 (F p 99%) | C3 (Mo d 72% and F p 27%) | 0.0007, 0.0000, 0.0000 | 0.0008 | 0.0001 | 0.0000 | forbidden |
| 4.197 | V1 (F p 99%) | C4 (Mo d 72% and F p 27%) | 0.0000, 0.0004, 0.0000 | 0.0000 | 0.0004 | 0.0000 | forbidden |
| 4.199 | V2 (F p 99%) | C4 (Mo d 72% and F p 27%) | 0.0000, 0.0000, 0.0000 | 0.0000 | 0.0000 | 0.0000 | forbidden |
| 4.229 | V1 (F p 99%) | C5+6 (Mo d 72% and F p 27%) | 0.0002, 0.0005, 0.0000 | 0.0002 | 0.0005 | 0.0000 | forbidden |
| 4.232 | V2 (F p 99%) | C5+6 (Mo d 72% and F p 27%) | 0.0020, 0.0019, 0.0000 | 0.0022 | 0.0021 | 0.0000 | weak |
| 4.248 | V1 (F p 99%) | C7 (Mo d 72% and F p 27%) | 0.0029, 0.0040, 0.0000 | 0.0033 | 0.0045 | 0.0000 | weak |
| 4.250 | V2 (F p 99%) | C7 (Mo d 72% and F p 27%) | 0.0000, 0.0000, 0.0000 | 0.0000 | 0.0000 | 0.0000 | forbidden |
| 4.392 | V3 (F p 97%) | C1+2 (Mo d 73% and F p 25%) | 0.0002, 0.0028, 0.0000 | 0.0003 | 0.0032 | 0.0000 | weak |
| 4.411 | V4 (F p 97%) | C1+2 (Mo d 73% and F p 25%) | 0.0039, 0.0029, 0.0000 | 0.0045 | 0.0034 | 0.0000 | weak |

At (0.4, 0.333, 0):

| ΔE (eV) | From | To | r² along x, y, z (Å²) | f along x | f along y | f along z | Kind |
| --- | --- | --- | --- | --- | --- | --- | --- |
| 4.146 | V1 (F p 99%) | C1 (Mo d 73% and F p 26%) | 0.0001, 0.0003, 0.0018 | 0.0001 | 0.0003 | 0.0019 | weak |
| 4.149 | V2 (F p 99%) | C1 (Mo d 73% and F p 26%) | 0.0026, 0.0031, 0.0000 | 0.0029 | 0.0033 | 0.0000 | weak |
| 4.151 | V1 (F p 99%) | C2 (Mo d 72% and F p 26%) | 0.0022, 0.0009, 0.0000 | 0.0024 | 0.0010 | 0.0000 | weak |
| 4.153 | V2 (F p 99%) | C2 (Mo d 72% and F p 26%) | 0.0002, 0.0001, 0.0011 | 0.0002 | 0.0001 | 0.0012 | weak |
| 4.169 | V1 (F p 99%) | C3 (Mo d 72% and F p 27%) | 0.0000, 0.0001, 0.0000 | 0.0000 | 0.0001 | 0.0000 | forbidden |
| 4.172 | V2 (F p 99%) | C3 (Mo d 72% and F p 27%) | 0.0036, 0.0085, 0.0002 | 0.0039 | 0.0094 | 0.0002 | weak |
| 4.174 | V1 (F p 99%) | C4 (Mo d 72% and F p 27%) | 0.0022, 0.0123, 0.0003 | 0.0024 | 0.0135 | 0.0003 | weak |
| 4.177 | V2 (F p 99%) | C4 (Mo d 72% and F p 27%) | 0.0000, 0.0000, 0.0012 | 0.0000 | 0.0000 | 0.0013 | weak |
| 4.190 | V1 (F p 99%) | C5 (Mo d 71% and F p 28%) | 0.0013, 0.0006, 0.0001 | 0.0014 | 0.0006 | 0.0001 | weak |
| 4.192 | V2 (F p 99%) | C5 (Mo d 71% and F p 28%) | 0.0004, 0.0000, 0.0001 | 0.0005 | 0.0000 | 0.0001 | forbidden |
| 4.196 | V1 (F p 99%) | C6 (Mo d 72% and F p 27%) | 0.0001, 0.0000, 0.0012 | 0.0001 | 0.0000 | 0.0013 | weak |
| 4.198 | V2 (F p 99%) | C6 (Mo d 72% and F p 27%) | 0.0001, 0.0010, 0.0000 | 0.0002 | 0.0011 | 0.0000 | weak |

The lowest transition, at Γ, goes from F p 99% to Mo d 73% and F p 25%. It is weak, with f = 0.002 along x. None of the transitions listed is allowed.

#### The spectrum

These are rows of VASP's imaginary part, every 0.1 eV and then every 0.5, on the 5×3×2 mesh, from just under the gap, before any shift.

```
  frequency dependent IMAGINARY DIELECTRIC FUNCTION (independent particle, no local field effects) density-density
     E(ev)      X         Y         Z
    3.900000    0.000035    0.000039    0.000016
    4.000000    0.002832    0.003346    0.001245
    4.100000    0.039268    0.048900    0.016788
    4.200000    0.112530    0.162054    0.056499
    4.300000    0.142475    0.236877    0.177686
    4.400000    0.196118    0.255379    0.512347
    4.500000    0.336425    0.407789    0.613743
    4.600000    0.689113    0.870809    0.640933
    4.700000    1.222164    1.593319    0.853880
    4.800000    1.458268    1.925088    1.335375
    4.900000    1.567930    2.113723    1.794714
    5.000000    2.560639    3.825547    2.535447
    5.100000    5.017779    7.014124    4.990716
    5.200000    8.531988    8.475050    9.139678
    5.300000   10.546860    8.761071   10.777847
    5.400000   10.243811    8.173027    9.433651
    5.500000    8.395235    7.568590    7.831159
    5.600000    5.820152    6.743126    5.978433
    5.700000    3.945608    4.429441    4.274444
    5.800000    3.121772    2.675928    3.107377
    5.900000    2.722312    2.331088    2.507537
    6.000000    2.841688    2.639171    2.778459
    6.100000    3.668782    3.005866    3.668743
    6.200000    4.133088    3.330585    3.955430
    6.300000    3.071228    2.947357    2.889975
    6.400000    1.747957    1.953354    1.741260
    6.500000    0.917222    1.015774    1.029616
    6.600000    0.478330    0.374984    0.577665
    6.700000    0.222138    0.101346    0.250231
    6.800000    0.076139    0.027191    0.077270
    6.900000    0.024246    0.009926    0.022113
    7.000000    0.020261    0.016740    0.018463
    7.100000    0.040168    0.039898    0.034919
    7.200000    0.053911    0.060827    0.048184
    7.300000    0.042752    0.055254    0.038584
    7.400000    0.025165    0.027872    0.022556
    7.500000    0.009394    0.011251    0.012638
    7.600000    0.010568    0.014902    0.012901
    7.700000    0.019542    0.028417    0.018172
    7.800000    0.021814    0.044576    0.019655
    7.900000    0.018538    0.047618    0.018414
    8.000000    0.015723    0.038238    0.016990
    8.100000    0.013841    0.024574    0.014445
    8.200000    0.009806    0.013111    0.010432
    8.300000    0.019805    0.052976    0.009748
    8.400000    0.091814    0.255566    0.020296
    8.500000    0.138475    0.384212    0.031476
    8.600000    0.341460    0.774212    0.307799
    8.700000    0.618670    1.090076    1.333729
    8.800000    0.599291    0.933034    1.193837
    8.900000    0.469455    0.772113    0.458316
    9.000000    0.612506    0.840737    0.327967
    9.100000    0.782744    0.929967    0.359205
    9.200000    0.650638    0.781917    0.458481
    9.300000    0.629030    0.837387    0.606750
    9.400000    0.928608    0.923394    0.864191
    9.500000    1.231287    0.822034    1.022843
    9.600000    1.392315    0.789816    1.139840
    9.700000    1.346197    1.028549    1.350887
    9.800000    1.458003    1.434951    1.554162
    9.900000    2.308473    2.076452    2.280222
   10.000000    3.964802    3.713085    3.946839
   10.100000    5.794160    5.851390    5.741340
   10.200000    5.741495    6.281986    6.057043
   10.300000    4.881504    6.091152    5.112334
   10.400000    5.494212    5.927950    5.082194
   10.500000    6.536100    4.902839    5.917115
   10.600000    5.459482    4.049461    5.528219
   10.700000    4.161932    3.556310    4.169262
   10.800000    3.873837    3.348629    3.682667
   10.900000    4.050572    3.766936    3.870125
   11.000000    3.974556    3.897836    3.864237
   11.100000    3.419272    3.598959    3.184607
   11.200000    2.533010    2.966344    2.297068
   11.300000    1.725556    1.632293    1.512916
   11.400000    1.306037    0.805552    0.985855
   11.500000    1.085816    0.579591    0.751745
   11.600000    0.969207    0.592123    0.867302
   11.700000    0.881849    0.577411    0.952799
   11.800000    0.878667    0.664216    0.868171
   11.900000    0.901589    0.736287    0.782966
   12.000000    0.927312    0.698877    0.873579
   12.100000    0.882869    0.711334    1.045961
   12.200000    0.769508    0.706565    1.075596
   12.300000    0.721874    0.716703    0.891570
   12.400000    0.780743    0.747254    0.828558
   12.500000    0.872652    0.807304    0.971374
   12.600000    0.898078    1.016446    0.956384
   12.700000    0.898309    1.133070    1.012416
   12.800000    0.909988    1.162295    1.109651
   12.900000    1.018271    1.282207    1.000136
   13.000000    0.896216    1.178935    1.092975
   13.100000    0.765400    1.071320    1.146495
   13.200000    0.827497    0.982517    1.045128
   13.300000    0.911737    0.957477    1.048180
   13.400000    0.801899    0.932484    0.972637
   13.500000    0.725075    0.896843    0.817933
   13.600000    0.700782    0.822691    0.749075
   13.700000    0.712218    0.788438    0.752660
   13.800000    0.725923    0.738007    0.710348
   13.900000    0.716510    0.680854    0.750309
   14.000000    0.654072    0.663768    0.829446
   14.100000    0.563342    0.625869    0.844433
   14.500000    0.609645    0.562512    0.550244
   15.000000    0.802978    0.678472    0.599429
   15.500000    0.625493    0.602566    0.653525
   16.000000    0.670706    0.589794    0.615163
   16.500000    0.748222    0.688625    0.688085
   17.000000    0.745045    0.677307    0.706288
   17.500000    0.684646    0.669818    0.644431
   18.000000    0.719919    0.789647    0.659811
   18.500000    0.757834    0.883207    0.705919
   19.000000    0.778034    0.787192    0.691999
   19.500000    0.837667    0.841642    0.833813
   20.000000    0.904613    0.907138    0.932155
   20.500000    0.925876    0.802117    0.983589
   21.000000    1.052950    0.803626    1.099588
   21.500000    1.017843    0.705959    1.154602
   22.000000    0.961842    0.840773    0.945351
   22.500000    1.019353    1.004361    0.976771
   23.000000    0.966646    1.113079    0.899148
   23.500000    0.829171    1.227030    0.840308
```

Every transition under 30 eV was moved up by the 1.328 eV that brings the gap to HSE06's, with its dipole kept, and ε₁ was found again. That takes the mean static permittivity from 2.98 to 2.71, with principal values from 2.69 to 2.73.

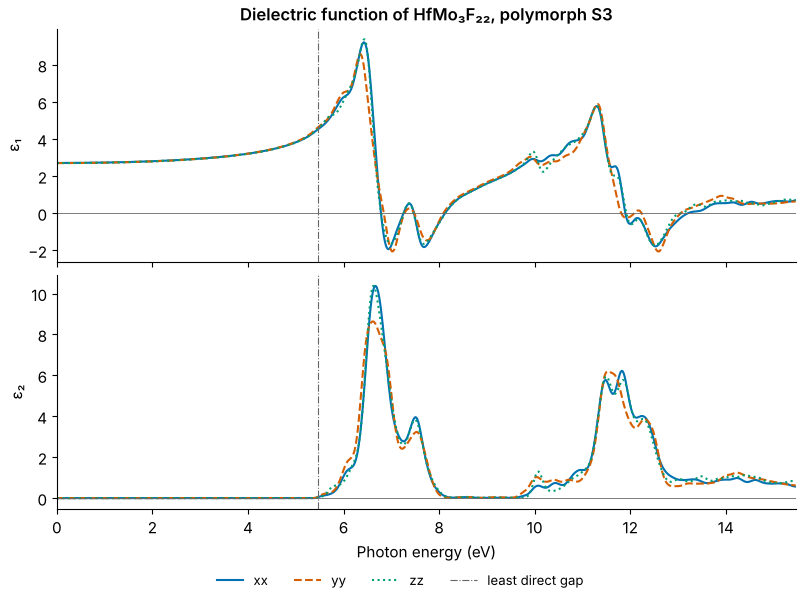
The real (top) and imaginary (bottom) diagonal parts of the dielectric tensor from independent transitions in r²SCAN+rVV10, moved up by 1.33 eV to HSE06's gap, smoothed by 0.05 eV.

The table gives the tensor that results, in the axes above, each value as a mean over 0.02 eV. The complex index is n + ik = √ε, the absorption coefficient is α = 4πk/λ, and the reflectance face on is |(√ε − 1)/(√ε + 1)|². In the table n, k and α are those of the mean of the tensor's diagonal, and R is the mean over its three principal polarisations.

| Energy (eV) | ε₁ xx | ε₁ yy | ε₁ zz | ε₁ xy | ε₁ xz | ε₁ yz | ε₂ xx | ε₂ yy | ε₂ zz | ε₂ xy | ε₂ xz | ε₂ yz | n | k | α (1/µm) | R (%) |
| --- | --- | --- | --- | --- | --- | --- | --- | --- | --- | --- | --- | --- | --- | --- | --- | --- |
| 0.0 | 2.71 | 2.70 | 2.70 | -0.02 | 0.00 | 0.00 | 0.00 | 0.00 | 0.00 | 0.00 | 0.00 | 0.00 | 1.645 | 0.000 | 0.00 | 5.9 |
| 0.5 | 2.72 | 2.71 | 2.71 | -0.02 | 0.00 | 0.00 | 0.00 | 0.00 | 0.00 | 0.00 | 0.00 | 0.00 | 1.647 | 0.000 | 0.00 | 6.0 |
| 1.0 | 2.73 | 2.73 | 2.73 | -0.02 | 0.00 | 0.00 | 0.00 | 0.00 | 0.00 | 0.00 | 0.00 | 0.00 | 1.652 | 0.000 | 0.00 | 6.0 |
| 1.5 | 2.76 | 2.75 | 2.76 | -0.02 | 0.00 | 0.00 | 0.00 | 0.00 | 0.00 | 0.00 | 0.00 | 0.00 | 1.660 | 0.000 | 0.00 | 6.2 |
| 2.0 | 2.80 | 2.80 | 2.80 | -0.02 | 0.00 | 0.00 | 0.00 | 0.00 | 0.00 | 0.00 | 0.00 | 0.00 | 1.673 | 0.000 | 0.00 | 6.3 |
| 2.5 | 2.86 | 2.86 | 2.86 | -0.02 | 0.00 | 0.00 | 0.00 | 0.00 | 0.00 | 0.00 | 0.00 | 0.00 | 1.691 | 0.000 | 0.00 | 6.6 |
| 3.0 | 2.94 | 2.94 | 2.94 | -0.02 | 0.00 | 0.00 | 0.00 | 0.00 | 0.00 | 0.00 | 0.00 | 0.00 | 1.715 | 0.000 | 0.00 | 6.9 |
| 3.5 | 3.06 | 3.05 | 3.05 | -0.02 | 0.00 | 0.00 | 0.00 | 0.00 | 0.00 | 0.00 | 0.00 | 0.00 | 1.747 | 0.000 | 0.00 | 7.4 |
| 4.0 | 3.21 | 3.21 | 3.21 | -0.02 | 0.00 | 0.00 | 0.00 | 0.00 | 0.00 | 0.00 | 0.00 | 0.00 | 1.792 | 0.000 | 0.00 | 8.0 |
| 4.5 | 3.44 | 3.45 | 3.44 | -0.03 | 0.00 | 0.00 | 0.00 | 0.00 | 0.00 | 0.00 | 0.00 | 0.00 | 1.856 | 0.000 | 0.00 | 9.0 |
| 4.6 | 3.50 | 3.51 | 3.50 | -0.03 | 0.00 | 0.00 | 0.00 | 0.00 | 0.00 | 0.00 | 0.00 | 0.00 | 1.872 | 0.000 | 0.00 | 9.2 |
| 4.7 | 3.57 | 3.58 | 3.56 | -0.03 | 0.00 | 0.00 | 0.00 | 0.00 | 0.00 | 0.00 | 0.00 | 0.00 | 1.890 | 0.000 | 0.00 | 9.5 |
| 4.8 | 3.64 | 3.66 | 3.64 | -0.03 | 0.00 | 0.00 | 0.00 | 0.00 | 0.00 | 0.00 | 0.00 | 0.00 | 1.910 | 0.000 | 0.00 | 9.8 |
| 4.9 | 3.73 | 3.75 | 3.72 | -0.03 | 0.00 | 0.00 | 0.00 | 0.00 | 0.00 | 0.00 | 0.00 | 0.00 | 1.932 | 0.000 | 0.00 | 10.1 |
| 5.0 | 3.82 | 3.85 | 3.82 | -0.03 | 0.00 | 0.00 | 0.00 | 0.00 | 0.00 | 0.00 | 0.00 | 0.00 | 1.956 | 0.000 | 0.00 | 10.5 |
| 5.1 | 3.93 | 3.96 | 3.93 | -0.04 | 0.00 | 0.00 | 0.00 | 0.00 | 0.00 | 0.00 | 0.00 | 0.00 | 1.984 | 0.000 | 0.00 | 10.9 |
| 5.2 | 4.05 | 4.10 | 4.05 | -0.04 | 0.00 | 0.00 | 0.00 | 0.00 | 0.00 | 0.00 | 0.00 | 0.00 | 2.017 | 0.000 | 0.00 | 11.4 |
| 5.3 | 4.21 | 4.26 | 4.20 | -0.04 | 0.00 | 0.00 | 0.00 | 0.00 | 0.00 | 0.00 | 0.00 | 0.00 | 2.055 | 0.000 | 0.00 | 11.9 |
| 5.4 | 4.40 | 4.48 | 4.40 | -0.04 | 0.00 | 0.00 | 0.00 | 0.00 | 0.00 | 0.00 | 0.00 | 0.00 | 2.104 | 0.000 | 0.00 | 12.7 |
| 5.5 | 4.59 | 4.71 | 4.63 | -0.10 | 0.00 | 0.00 | 0.10 | 0.13 | 0.04 | 0.05 | 0.00 | 0.00 | 2.155 | 0.021 | 1.16 | 13.4 |
| 5.6 | 4.79 | 4.90 | 4.94 | -0.17 | 0.00 | 0.00 | 0.13 | 0.22 | 0.12 | -0.03 | 0.00 | 0.00 | 2.209 | 0.035 | 2.01 | 14.2 |
| 5.7 | 5.08 | 5.16 | 5.26 | -0.13 | 0.00 | 0.00 | 0.18 | 0.25 | 0.41 | -0.12 | 0.00 | 0.00 | 2.274 | 0.062 | 3.57 | 15.2 |
| 5.8 | 5.47 | 5.63 | 5.30 | -0.11 | 0.00 | 0.00 | 0.28 | 0.34 | 0.63 | -0.13 | 0.00 | 0.00 | 2.339 | 0.089 | 5.23 | 16.2 |
| 5.9 | 5.95 | 6.19 | 5.56 | -0.11 | 0.00 | -0.01 | 0.56 | 0.71 | 0.62 | -0.23 | 0.00 | 0.00 | 2.432 | 0.129 | 7.72 | 17.5 |
| 6.0 | 6.29 | 6.57 | 6.05 | 0.04 | 0.00 | 0.00 | 1.09 | 1.40 | 0.78 | -0.34 | 0.00 | -0.01 | 2.520 | 0.216 | 13.12 | 19.0 |
| 6.1 | 6.39 | 6.54 | 6.61 | 0.28 | 0.00 | 0.00 | 1.44 | 1.91 | 1.19 | -0.30 | 0.00 | 0.00 | 2.569 | 0.294 | 18.17 | 19.9 |
| 6.2 | 6.90 | 7.09 | 7.08 | 0.39 | 0.00 | 0.00 | 1.50 | 1.98 | 1.68 | -0.06 | 0.00 | 0.00 | 2.670 | 0.322 | 20.21 | 21.3 |
| 6.3 | 8.17 | 8.48 | 8.01 | 0.33 | 0.00 | -0.01 | 2.14 | 3.13 | 2.23 | 0.08 | 0.00 | 0.00 | 2.899 | 0.431 | 27.55 | 24.6 |
| 6.4 | 9.34 | 8.63 | 9.46 | 0.32 | 0.00 | -0.01 | 4.21 | 6.18 | 4.08 | 0.18 | 0.00 | -0.01 | 3.121 | 0.773 | 50.12 | 29.1 |
| 6.5 | 8.97 | 6.26 | 9.19 | 0.19 | 0.00 | 0.01 | 7.59 | 8.29 | 8.04 | 0.39 | -0.01 | -0.02 | 3.125 | 1.276 | 84.05 | 33.1 |
| 6.6 | 6.00 | 4.01 | 5.32 | -0.05 | 0.02 | 0.01 | 10.22 | 8.72 | 10.73 | 0.32 | 0.00 | 0.00 | 2.850 | 1.735 | 116.06 | 36.0 |
| 6.7 | 2.39 | 1.95 | 1.59 | -0.01 | 0.01 | 0.01 | 10.49 | 8.41 | 9.87 | 0.28 | 0.01 | -0.01 | 2.426 | 1.977 | 134.24 | 37.9 |
| 6.8 | -0.59 | 0.65 | -0.28 | -0.20 | 0.00 | 0.02 | 9.05 | 7.68 | 8.24 | 0.36 | 0.01 | 0.02 | 2.031 | 2.049 | 141.19 | 39.2 |
| 6.9 | -2.05 | -0.93 | -1.48 | -0.33 | 0.00 | -0.03 | 6.51 | 7.12 | 6.53 | 0.15 | 0.00 | 0.01 | 1.643 | 2.045 | 143.04 | 41.3 |
| 7.0 | -1.79 | -2.26 | -1.72 | -0.28 | 0.00 | 0.00 | 4.33 | 5.11 | 4.71 | 0.06 | 0.02 | -0.02 | 1.258 | 1.873 | 132.90 | 41.5 |
| 7.1 | -1.01 | -1.75 | -1.30 | -0.28 | -0.01 | 0.01 | 3.30 | 3.03 | 3.39 | -0.05 | 0.00 | 0.00 | 1.039 | 1.559 | 112.20 | 37.1 |
| 7.2 | -0.37 | -0.52 | -0.51 | -0.15 | 0.00 | 0.00 | 2.81 | 2.32 | 2.61 | -0.09 | 0.00 | 0.00 | 1.038 | 1.242 | 90.63 | 27.3 |
| 7.3 | 0.32 | 0.18 | 0.39 | -0.19 | -0.01 | 0.01 | 2.74 | 2.54 | 2.62 | -0.04 | 0.00 | 0.00 | 1.214 | 1.084 | 80.24 | 20.2 |
| 7.4 | 0.65 | 0.30 | 0.64 | -0.17 | -0.01 | 0.00 | 3.40 | 2.91 | 3.41 | -0.23 | 0.00 | 0.01 | 1.381 | 1.173 | 88.00 | 21.7 |
| 7.5 | -0.23 | -0.05 | -0.32 | 0.07 | 0.00 | 0.00 | 4.14 | 3.27 | 4.00 | -0.17 | -0.01 | 0.00 | 1.343 | 1.416 | 107.62 | 28.2 |
| 7.6 | -1.63 | -0.93 | -1.53 | 0.05 | 0.00 | 0.00 | 3.47 | 3.14 | 3.26 | -0.01 | 0.00 | 0.01 | 1.049 | 1.569 | 120.88 | 36.9 |
| 7.7 | -1.90 | -1.49 | -1.71 | -0.03 | 0.00 | 0.00 | 2.06 | 2.24 | 2.02 | 0.02 | 0.00 | 0.01 | 0.710 | 1.483 | 115.76 | 44.6 |
| 7.8 | -1.51 | -1.45 | -1.36 | -0.04 | 0.01 | 0.00 | 1.11 | 1.27 | 1.19 | -0.02 | -0.01 | 0.00 | 0.463 | 1.285 | 101.62 | 51.2 |
| 7.9 | -0.95 | -0.99 | -0.94 | -0.03 | 0.00 | 0.00 | 0.57 | 0.51 | 0.68 | -0.01 | 0.00 | 0.00 | 0.288 | 1.022 | 81.83 | 57.6 |
| 8.0 | -0.50 | -0.41 | -0.54 | -0.04 | 0.00 | 0.00 | 0.29 | 0.15 | 0.33 | 0.00 | 0.00 | 0.00 | 0.178 | 0.716 | 58.02 | 63.5 |
| 8.1 | -0.08 | 0.06 | -0.10 | -0.05 | 0.00 | 0.00 | 0.10 | 0.04 | 0.11 | 0.00 | 0.00 | 0.00 | 0.163 | 0.259 | 21.22 | 49.2 |
| 8.2 | 0.28 | 0.40 | 0.27 | -0.05 | 0.00 | 0.00 | 0.03 | 0.01 | 0.03 | 0.00 | 0.00 | 0.00 | 0.562 | 0.023 | 1.89 | 8.4 |
| 8.3 | 0.56 | 0.67 | 0.56 | -0.05 | 0.00 | 0.00 | 0.02 | 0.01 | 0.02 | 0.00 | 0.00 | 0.00 | 0.772 | 0.010 | 0.87 | 1.8 |
| 8.4 | 0.79 | 0.88 | 0.78 | -0.06 | 0.00 | 0.00 | 0.03 | 0.03 | 0.03 | 0.01 | 0.00 | 0.00 | 0.903 | 0.018 | 1.51 | 0.3 |
| 8.5 | 0.95 | 1.03 | 0.95 | -0.07 | 0.00 | 0.00 | 0.05 | 0.06 | 0.05 | 0.01 | 0.00 | 0.00 | 0.989 | 0.026 | 2.26 | 0.0 |
| 8.6 | 1.08 | 1.15 | 1.08 | -0.07 | 0.00 | 0.00 | 0.05 | 0.06 | 0.04 | 0.01 | 0.00 | 0.00 | 1.052 | 0.024 | 2.08 | 0.1 |
| 8.7 | 1.21 | 1.27 | 1.22 | -0.08 | 0.00 | 0.00 | 0.03 | 0.04 | 0.03 | 0.01 | 0.00 | 0.00 | 1.111 | 0.014 | 1.22 | 0.3 |
| 8.8 | 1.35 | 1.41 | 1.35 | -0.09 | 0.00 | 0.00 | 0.01 | 0.01 | 0.01 | 0.00 | 0.00 | 0.00 | 1.170 | 0.006 | 0.52 | 0.6 |
| 8.9 | 1.48 | 1.55 | 1.48 | -0.10 | 0.00 | 0.00 | 0.01 | 0.01 | 0.01 | 0.00 | 0.00 | 0.00 | 1.226 | 0.004 | 0.40 | 1.0 |
| 9.0 | 1.60 | 1.68 | 1.60 | -0.10 | 0.00 | 0.00 | 0.02 | 0.02 | 0.02 | 0.00 | 0.00 | 0.00 | 1.275 | 0.008 | 0.70 | 1.5 |
| 9.1 | 1.71 | 1.79 | 1.71 | -0.11 | 0.00 | 0.00 | 0.02 | 0.04 | 0.02 | 0.00 | 0.00 | 0.00 | 1.318 | 0.010 | 0.96 | 1.9 |
| 9.2 | 1.82 | 1.89 | 1.82 | -0.12 | 0.00 | 0.00 | 0.02 | 0.05 | 0.02 | 0.00 | 0.00 | 0.00 | 1.357 | 0.011 | 0.99 | 2.3 |
| 9.3 | 1.93 | 2.00 | 1.93 | -0.14 | 0.00 | 0.00 | 0.02 | 0.04 | 0.02 | 0.00 | 0.00 | 0.00 | 1.398 | 0.009 | 0.84 | 2.8 |
| 9.4 | 2.05 | 2.13 | 2.05 | -0.16 | 0.00 | 0.00 | 0.01 | 0.03 | 0.02 | 0.00 | 0.00 | 0.00 | 1.440 | 0.007 | 0.64 | 3.3 |
| 9.5 | 2.18 | 2.29 | 2.17 | -0.20 | 0.00 | 0.00 | 0.01 | 0.02 | 0.01 | 0.00 | 0.00 | 0.00 | 1.487 | 0.004 | 0.41 | 3.8 |
| 9.6 | 2.33 | 2.51 | 2.32 | -0.26 | 0.00 | 0.00 | 0.01 | 0.03 | 0.01 | -0.01 | 0.00 | 0.00 | 1.546 | 0.006 | 0.55 | 4.6 |
| 9.7 | 2.51 | 2.75 | 2.50 | -0.35 | 0.00 | 0.00 | 0.07 | 0.20 | 0.02 | -0.08 | 0.00 | 0.00 | 1.609 | 0.030 | 2.92 | 5.5 |
| 9.8 | 2.65 | 2.86 | 2.73 | -0.38 | 0.00 | 0.00 | 0.13 | 0.35 | 0.02 | -0.17 | 0.00 | 0.00 | 1.658 | 0.050 | 4.97 | 6.2 |
| 9.9 | 2.90 | 3.11 | 3.18 | -0.49 | -0.01 | 0.00 | 0.26 | 0.62 | 0.15 | -0.37 | 0.00 | 0.01 | 1.753 | 0.099 | 9.89 | 7.7 |
| 10.0 | 2.93 | 2.88 | 3.44 | -0.25 | 0.00 | -0.01 | 0.57 | 1.07 | 1.03 | -0.71 | -0.01 | 0.01 | 1.775 | 0.251 | 25.43 | 8.8 |
| 10.1 | 2.78 | 2.58 | 2.40 | 0.13 | 0.00 | -0.01 | 0.63 | 0.98 | 1.42 | -0.64 | -0.01 | 0.00 | 1.638 | 0.309 | 31.59 | 7.7 |
| 10.2 | 2.84 | 2.62 | 2.18 | 0.20 | 0.01 | -0.01 | 0.49 | 0.79 | 0.60 | -0.41 | 0.00 | -0.01 | 1.608 | 0.194 | 20.09 | 6.2 |
| 10.3 | 3.10 | 2.79 | 2.60 | 0.15 | 0.01 | 0.00 | 0.55 | 0.81 | 0.34 | -0.42 | 0.00 | -0.01 | 1.691 | 0.168 | 17.52 | 7.2 |
| 10.4 | 3.14 | 2.81 | 2.92 | 0.34 | 0.00 | 0.00 | 0.76 | 0.93 | 0.34 | -0.47 | 0.01 | -0.01 | 1.730 | 0.196 | 20.68 | 8.0 |
| 10.5 | 3.11 | 2.80 | 3.19 | 0.52 | 0.00 | 0.00 | 0.70 | 0.82 | 0.43 | -0.23 | 0.00 | 0.00 | 1.752 | 0.185 | 19.73 | 8.1 |
| 10.6 | 3.40 | 3.04 | 3.45 | 0.46 | 0.00 | 0.00 | 0.60 | 0.80 | 0.55 | 0.01 | 0.00 | 0.00 | 1.825 | 0.179 | 19.21 | 8.9 |
| 10.7 | 3.77 | 3.16 | 3.69 | 0.30 | 0.00 | 0.00 | 0.82 | 0.92 | 0.79 | 0.15 | 0.00 | -0.01 | 1.894 | 0.222 | 24.11 | 10.0 |
| 10.8 | 3.90 | 3.26 | 3.78 | 0.10 | 0.00 | 0.00 | 1.16 | 0.86 | 0.99 | 0.13 | 0.00 | 0.00 | 1.927 | 0.260 | 28.49 | 10.7 |
| 10.9 | 3.93 | 3.61 | 3.97 | 0.06 | 0.00 | 0.00 | 1.36 | 0.78 | 1.10 | 0.00 | 0.00 | 0.00 | 1.978 | 0.273 | 30.14 | 11.5 |
| 11.0 | 4.02 | 4.15 | 4.25 | 0.09 | 0.00 | 0.00 | 1.38 | 0.94 | 1.29 | -0.03 | 0.00 | 0.00 | 2.056 | 0.293 | 32.65 | 12.8 |
| 11.1 | 4.56 | 4.65 | 4.62 | 0.10 | 0.00 | 0.00 | 1.37 | 1.31 | 1.48 | -0.03 | 0.00 | -0.01 | 2.171 | 0.320 | 35.99 | 14.5 |
| 11.2 | 5.40 | 5.29 | 5.36 | 0.09 | 0.00 | 0.00 | 2.01 | 1.84 | 1.99 | -0.01 | 0.00 | 0.00 | 2.350 | 0.414 | 46.99 | 17.5 |
| 11.3 | 5.94 | 6.04 | 5.94 | 0.02 | 0.01 | 0.00 | 3.42 | 3.15 | 3.40 | -0.01 | 0.00 | -0.01 | 2.531 | 0.656 | 75.16 | 21.5 |
| 11.4 | 5.19 | 5.52 | 5.25 | 0.02 | 0.01 | 0.01 | 5.40 | 5.36 | 5.34 | -0.27 | 0.01 | -0.01 | 2.537 | 1.058 | 122.24 | 25.6 |
| 11.5 | 3.17 | 3.53 | 3.29 | 0.46 | 0.00 | 0.00 | 5.94 | 6.31 | 6.16 | -0.26 | 0.01 | 0.00 | 2.270 | 1.351 | 157.49 | 27.5 |
| 11.6 | 2.34 | 2.24 | 1.99 | 0.52 | -0.01 | 0.01 | 5.04 | 6.11 | 5.35 | 0.23 | 0.01 | -0.01 | 2.013 | 1.365 | 160.54 | 26.4 |
| 11.7 | 2.68 | 1.09 | 2.09 | 0.15 | -0.01 | 0.04 | 5.20 | 6.05 | 4.98 | 0.38 | 0.00 | -0.01 | 1.963 | 1.378 | 163.40 | 26.6 |
| 11.8 | 1.73 | -0.05 | 1.70 | -0.02 | 0.00 | 0.01 | 6.40 | 5.21 | 5.72 | 0.28 | -0.02 | 0.03 | 1.873 | 1.542 | 184.43 | 30.0 |
| 11.9 | -0.24 | -0.28 | 0.12 | -0.15 | 0.02 | -0.01 | 5.87 | 4.24 | 5.79 | 0.09 | 0.00 | 0.00 | 1.609 | 1.648 | 198.79 | 32.4 |
| 12.0 | -0.68 | -0.21 | -0.72 | 0.04 | -0.01 | 0.01 | 4.43 | 3.67 | 4.51 | -0.05 | 0.01 | 0.00 | 1.361 | 1.545 | 187.93 | 31.5 |
| 12.1 | -0.27 | 0.05 | -0.42 | 0.14 | 0.00 | 0.00 | 3.86 | 3.35 | 3.73 | 0.04 | 0.00 | 0.01 | 1.311 | 1.391 | 170.57 | 27.9 |
| 12.2 | -0.26 | 0.23 | -0.24 | 0.19 | 0.00 | 0.00 | 4.01 | 3.63 | 3.78 | 0.21 | 0.00 | 0.00 | 1.363 | 1.397 | 172.76 | 27.7 |
| 12.3 | -0.76 | -0.35 | -0.77 | -0.08 | -0.01 | 0.00 | 4.01 | 3.93 | 3.93 | 0.38 | 0.01 | 0.01 | 1.300 | 1.522 | 189.74 | 31.6 |
| 12.4 | -1.42 | -1.03 | -1.49 | -0.29 | -0.01 | 0.00 | 3.64 | 3.69 | 3.41 | 0.09 | 0.00 | 0.00 | 1.118 | 1.601 | 201.22 | 36.6 |
| 12.5 | -1.84 | -1.76 | -1.78 | -0.13 | -0.01 | 0.00 | 2.80 | 3.22 | 2.55 | -0.02 | -0.01 | 0.00 | 0.889 | 1.607 | 203.64 | 42.4 |
| 12.6 | -1.71 | -2.19 | -1.64 | -0.12 | 0.00 | 0.01 | 1.91 | 2.00 | 1.70 | -0.04 | -0.01 | 0.00 | 0.625 | 1.496 | 191.08 | 48.6 |
| 12.7 | -1.29 | -1.63 | -1.23 | -0.04 | 0.01 | 0.00 | 1.39 | 0.96 | 1.11 | -0.08 | -0.01 | 0.01 | 0.459 | 1.261 | 162.37 | 51.0 |
| 12.8 | -0.91 | -0.92 | -0.68 | 0.01 | 0.00 | 0.00 | 1.13 | 0.61 | 0.78 | -0.04 | 0.00 | 0.01 | 0.417 | 1.007 | 130.65 | 45.9 |
| 12.9 | -0.63 | -0.44 | -0.21 | 0.02 | 0.01 | 0.00 | 1.01 | 0.59 | 0.81 | 0.01 | -0.01 | 0.01 | 0.491 | 0.817 | 106.80 | 32.6 |
| 13.0 | -0.37 | -0.15 | -0.04 | -0.01 | 0.01 | 0.00 | 0.89 | 0.57 | 0.95 | 0.03 | 0.01 | 0.01 | 0.565 | 0.711 | 93.74 | 24.2 |
| 13.1 | -0.16 | 0.12 | 0.01 | -0.01 | 0.00 | -0.01 | 0.88 | 0.63 | 0.91 | 0.04 | 0.01 | 0.00 | 0.631 | 0.638 | 84.77 | 17.7 |
| 13.2 | 0.00 | 0.23 | 0.17 | -0.07 | -0.01 | 0.00 | 0.89 | 0.73 | 0.79 | 0.07 | 0.00 | -0.01 | 0.690 | 0.583 | 78.03 | 13.6 |
| 13.3 | 0.08 | 0.30 | 0.42 | -0.09 | 0.00 | 0.01 | 0.92 | 0.71 | 0.84 | 0.01 | -0.01 | 0.00 | 0.752 | 0.547 | 73.79 | 11.0 |
| 13.4 | 0.10 | 0.42 | 0.51 | -0.07 | 0.00 | 0.01 | 0.91 | 0.70 | 1.01 | 0.00 | 0.00 | 0.01 | 0.802 | 0.545 | 74.08 | 10.0 |
| 13.5 | 0.14 | 0.50 | 0.39 | -0.08 | 0.01 | 0.00 | 0.80 | 0.71 | 1.10 | 0.01 | -0.01 | 0.02 | 0.801 | 0.544 | 74.48 | 10.0 |
| 13.6 | 0.31 | 0.62 | 0.34 | -0.12 | 0.01 | -0.02 | 0.72 | 0.70 | 0.93 | 0.01 | 0.01 | 0.01 | 0.810 | 0.483 | 66.62 | 8.1 |
| 13.7 | 0.46 | 0.72 | 0.52 | -0.17 | -0.01 | -0.03 | 0.76 | 0.74 | 0.82 | -0.04 | 0.01 | 0.00 | 0.874 | 0.443 | 61.56 | 6.2 |
| 13.8 | 0.54 | 0.84 | 0.66 | -0.15 | -0.01 | -0.01 | 0.85 | 0.78 | 0.94 | -0.13 | 0.00 | -0.03 | 0.941 | 0.454 | 63.45 | 5.5 |
| 13.9 | 0.54 | 0.97 | 0.62 | -0.10 | 0.00 | 0.02 | 0.89 | 0.95 | 0.97 | -0.15 | 0.00 | -0.01 | 0.971 | 0.483 | 68.05 | 6.0 |
| 14.0 | 0.54 | 0.87 | 0.71 | -0.07 | -0.02 | 0.01 | 0.91 | 1.13 | 0.97 | -0.19 | 0.00 | 0.00 | 0.984 | 0.511 | 72.46 | 6.4 |
| 14.1 | 0.58 | 0.81 | 0.68 | 0.01 | -0.01 | 0.01 | 0.89 | 1.13 | 1.11 | -0.19 | -0.02 | 0.00 | 0.985 | 0.530 | 75.81 | 6.7 |
| 14.2 | 0.58 | 0.74 | 0.61 | 0.01 | 0.01 | 0.02 | 1.00 | 1.26 | 1.03 | -0.11 | -0.02 | 0.02 | 0.979 | 0.559 | 80.50 | 7.4 |
| 14.3 | 0.44 | 0.55 | 0.69 | -0.06 | 0.02 | -0.02 | 0.95 | 1.22 | 1.05 | -0.20 | -0.01 | 0.03 | 0.942 | 0.571 | 82.71 | 8.2 |
| 14.4 | 0.48 | 0.49 | 0.62 | 0.10 | 0.01 | -0.04 | 0.79 | 1.11 | 1.14 | -0.29 | 0.01 | 0.00 | 0.913 | 0.554 | 80.90 | 8.0 |
| 14.5 | 0.63 | 0.50 | 0.52 | 0.24 | 0.00 | -0.01 | 0.79 | 1.00 | 1.07 | -0.17 | 0.01 | -0.04 | 0.908 | 0.526 | 77.24 | 7.7 |
| 14.6 | 0.60 | 0.53 | 0.54 | 0.20 | 0.00 | 0.01 | 0.91 | 0.97 | 1.04 | -0.02 | 0.01 | -0.02 | 0.915 | 0.532 | 78.73 | 7.7 |
| 14.7 | 0.49 | 0.53 | 0.44 | 0.14 | 0.00 | 0.02 | 0.83 | 0.94 | 1.02 | -0.03 | 0.01 | -0.01 | 0.875 | 0.530 | 79.01 | 7.9 |
| 14.8 | 0.54 | 0.52 | 0.42 | 0.15 | -0.01 | 0.02 | 0.74 | 0.90 | 0.85 | 0.01 | 0.00 | 0.00 | 0.854 | 0.487 | 73.02 | 7.2 |
| 14.9 | 0.60 | 0.51 | 0.52 | 0.09 | -0.01 | 0.02 | 0.71 | 0.84 | 0.76 | 0.04 | 0.00 | 0.01 | 0.861 | 0.447 | 67.45 | 6.0 |
| 15.0 | 0.65 | 0.53 | 0.59 | 0.08 | -0.01 | 0.00 | 0.71 | 0.80 | 0.76 | 0.03 | 0.00 | 0.02 | 0.880 | 0.428 | 65.13 | 5.4 |
| 15.1 | 0.67 | 0.53 | 0.63 | 0.04 | -0.01 | -0.01 | 0.72 | 0.76 | 0.72 | 0.04 | -0.02 | 0.01 | 0.884 | 0.415 | 63.50 | 5.0 |
| 15.2 | 0.65 | 0.56 | 0.73 | 0.03 | 0.02 | -0.01 | 0.72 | 0.69 | 0.73 | 0.01 | -0.01 | 0.00 | 0.898 | 0.398 | 61.25 | 4.6 |
| 15.3 | 0.62 | 0.61 | 0.74 | 0.03 | 0.02 | -0.01 | 0.68 | 0.67 | 0.82 | 0.00 | 0.01 | 0.00 | 0.904 | 0.400 | 62.01 | 4.5 |
| 15.4 | 0.65 | 0.62 | 0.71 | 0.03 | 0.01 | -0.01 | 0.58 | 0.64 | 0.83 | -0.02 | 0.02 | 0.00 | 0.899 | 0.380 | 59.26 | 4.2 |
| 15.5 | 0.74 | 0.66 | 0.67 | 0.05 | -0.01 | -0.01 | 0.57 | 0.59 | 0.88 | 0.00 | 0.02 | 0.00 | 0.910 | 0.372 | 58.51 | 4.0 |
| 16.0 | 0.96 | 0.88 | 0.78 | 0.07 | 0.02 | 0.01 | 0.52 | 0.50 | 0.56 | 0.01 | 0.01 | 0.00 | 0.975 | 0.271 | 44.02 | 2.0 |
| 16.5 | 0.80 | 0.88 | 0.85 | -0.02 | -0.02 | 0.00 | 0.73 | 0.61 | 0.58 | 0.05 | 0.00 | -0.01 | 0.975 | 0.327 | 54.72 | 2.7 |
| 17.0 | 0.99 | 0.99 | 0.97 | -0.02 | 0.01 | -0.01 | 0.61 | 0.60 | 0.62 | 0.02 | 0.02 | 0.00 | 1.033 | 0.294 | 50.73 | 2.1 |
| 17.5 | 1.09 | 1.10 | 1.10 | 0.01 | 0.00 | 0.01 | 0.67 | 0.56 | 0.66 | 0.02 | 0.00 | 0.00 | 1.086 | 0.290 | 51.52 | 2.1 |
| 18.0 | 1.08 | 1.17 | 1.10 | -0.01 | 0.00 | 0.00 | 0.76 | 0.71 | 0.69 | 0.02 | 0.00 | -0.01 | 1.105 | 0.327 | 59.61 | 2.6 |
| 18.5 | 1.03 | 1.11 | 1.03 | 0.00 | 0.00 | 0.00 | 0.72 | 0.72 | 0.66 | 0.00 | -0.01 | 0.01 | 1.078 | 0.325 | 60.97 | 2.5 |
| 19.0 | 1.04 | 1.18 | 1.06 | 0.02 | 0.00 | 0.00 | 0.64 | 0.67 | 0.60 | -0.02 | 0.01 | 0.01 | 1.085 | 0.292 | 56.23 | 2.1 |
| 19.5 | 1.10 | 1.17 | 1.14 | 0.03 | 0.01 | 0.01 | 0.68 | 0.81 | 0.65 | 0.01 | 0.01 | 0.00 | 1.113 | 0.320 | 63.32 | 2.5 |
| 20.0 | 1.14 | 1.07 | 1.13 | 0.00 | 0.00 | 0.00 | 0.71 | 0.84 | 0.78 | -0.01 | -0.01 | 0.00 | 1.112 | 0.349 | 70.77 | 3.0 |
| 20.5 | 1.15 | 1.07 | 1.23 | 0.02 | 0.01 | 0.00 | 0.80 | 0.83 | 0.74 | 0.01 | 0.02 | 0.00 | 1.129 | 0.350 | 72.75 | 3.0 |
| 21.0 | 1.17 | 1.10 | 1.27 | 0.03 | 0.01 | -0.01 | 0.89 | 0.88 | 0.89 | 0.01 | -0.02 | -0.01 | 1.152 | 0.385 | 81.93 | 3.6 |
| 21.5 | 1.11 | 0.93 | 1.15 | 0.01 | -0.01 | 0.00 | 0.94 | 0.89 | 0.92 | -0.01 | -0.01 | 0.01 | 1.110 | 0.413 | 90.02 | 4.0 |
| 22.0 | 1.09 | 0.99 | 1.16 | 0.01 | 0.00 | -0.01 | 0.92 | 0.78 | 1.07 | 0.02 | -0.01 | -0.01 | 1.119 | 0.413 | 92.19 | 4.0 |
| 22.5 | 1.01 | 0.97 | 0.99 | 0.01 | 0.00 | -0.01 | 1.03 | 0.74 | 1.07 | -0.01 | 0.01 | 0.00 | 1.086 | 0.436 | 99.36 | 4.4 |
| 23.0 | 0.93 | 1.12 | 0.80 | 0.02 | 0.01 | 0.00 | 1.13 | 0.71 | 1.06 | 0.00 | 0.00 | 0.01 | 1.074 | 0.450 | 104.92 | 4.8 |
| 23.5 | 0.84 | 1.21 | 0.81 | 0.04 | -0.01 | 0.00 | 0.99 | 0.88 | 0.91 | -0.01 | -0.01 | 0.00 | 1.069 | 0.433 | 103.21 | 4.5 |
| 24.0 | 0.76 | 1.12 | 0.73 | 0.03 | -0.01 | -0.02 | 0.97 | 0.97 | 0.95 | 0.02 | 0.00 | -0.01 | 1.041 | 0.463 | 112.64 | 5.2 |
| 24.5 | 0.65 | 1.05 | 0.70 | -0.02 | 0.01 | -0.01 | 0.90 | 1.13 | 0.87 | 0.04 | 0.00 | 0.01 | 1.014 | 0.478 | 118.66 | 5.5 |
| 25.0 | 0.72 | 0.87 | 0.76 | 0.00 | 0.00 | 0.00 | 0.80 | 1.24 | 0.82 | -0.04 | -0.01 | 0.01 | 1.003 | 0.474 | 120.12 | 5.3 |

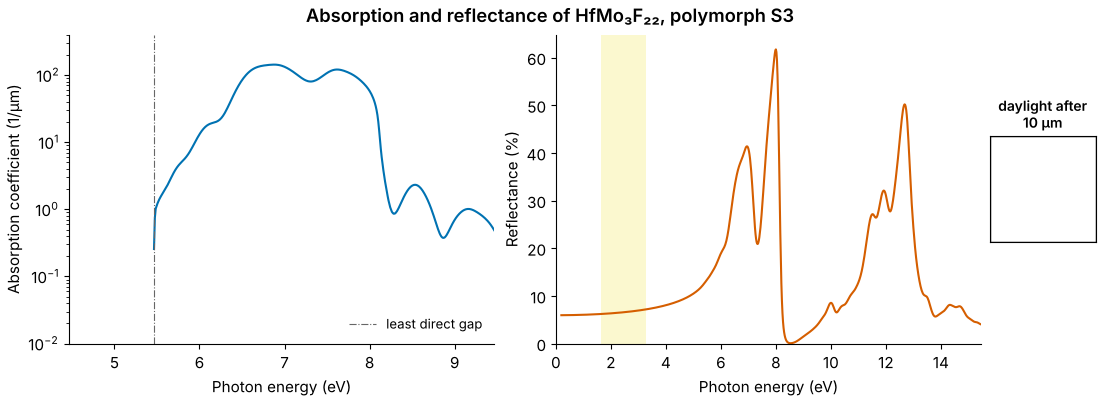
The absorption coefficient of the mean permittivity (left), and the reflectance face on as a mean over polarisations, smoothed by 0.05 eV (middle), moved up by 1.33 eV to HSE06's gap. Yellow marks the visible range. The square is the colour of daylight after 10 µm of the crystal, with no loss to reflection.

Daylight that has passed 10 µm of the crystal has the CIELAB coordinates L* 100, a* 0, b* 0, which is colourless. With no shift it has L* 100, a* 0, b* 0, which is colourless. Daylight and the eye are the CIE's standards, D65 and the observer of 1931.

These are the most prominent peaks of the mean ε₂ between bands below 15 eV, after smoothing by 0.1 eV. The shares are those of the transitions within 0.25 eV of each, by the shells on which they start and end.

| Energy (eV) | ε₂ | Largest shares |
| --- | --- | --- |
| 6.66 | 9.18 | F p → Mo d 69% and F p → F p 27% |
| 7.48 | 3.37 | F p → Mo d 66% and F p → F p 27% |
| 10.08 | 0.82 | F p → Hf d 70% and F p → F p 16% |
| 11.56 | 5.66 | F p → Mo d 54%, F p → F p 24% and F p → Hf d 12% |
| 14.22 | 1.07 | F p → Hf d 43%, F p → F p 20% and F p → Hf s 13% |


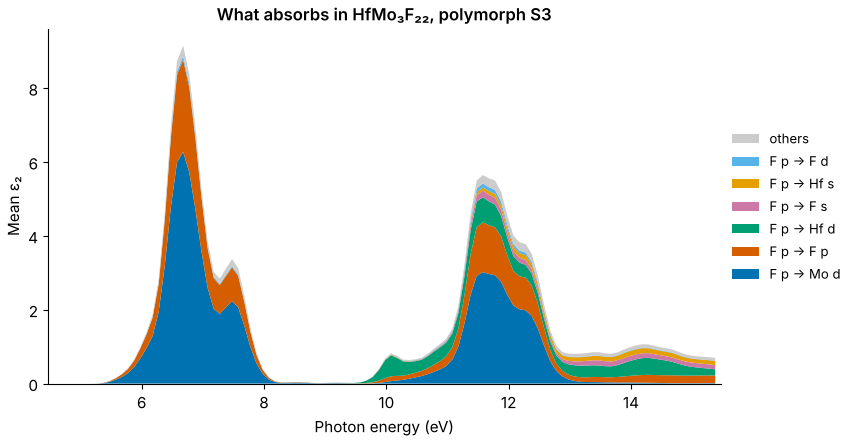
The mean ε₂, moved up by 1.33 eV to HSE06's gap, smoothed by 0.1 eV and split by the shells on which its transitions start and end. The shares are those at the coarser mesh's points, by the states' weights in the atoms' spheres.

#### Energy loss and films

A fast electron loses energy in proportion to −Im(1/ε), which peaks at a plasmon, where ε₁ passes through zero. A peak at which ε₁ stays far from zero comes from transitions between bands, and the main plasmon can lie above the range shown. Local fields, which are left out, move such peaks, and transitions above 30 eV count here only by their static part.

A free-standing film of thickness d passes the share |(1 − r²) e^(iδ) / (1 − r² e^(2iδ))|² of the light, with r = (√ε − 1)/(√ε + 1) and δ = 2π √ε d/λ. The table gives it in %, for the mean permittivity.

| Wavelength (nm) | 50 nm | 200 nm | 1000 nm |
| --- | --- | --- | --- |
| 193 | 2.9 | 0.0 | 0.0 |
| 248 | 83.5 | 89.7 | 82.1 |
| 355 | 74.4 | 99.7 | 92.6 |
| 405 | 76.6 | 82.4 | 75.6 |
| 486 | 80.7 | 78.7 | 99.7 |
| 589 | 84.9 | 95.1 | 83.5 |
| 656 | 87.1 | 99.9 | 97.8 |
| 1064 | 94.3 | 80.8 | 97.0 |
| 1550 | 97.2 | 79.5 | 96.0 |
| 2500 | 98.9 | 87.2 | 84.0 |

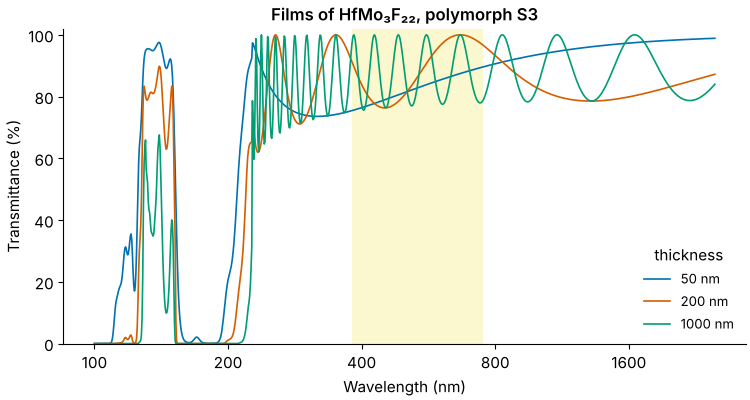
The transmittance of free-standing films of fine grains, with their interference fringes, moved up by 1.33 eV to HSE06's gap. Yellow marks the visible range.

#### Refractive index

Under the gap the principal indices are the roots of the tensor's eigenvalues, and the birefringence is the greatest less the least. The lattice's part, which lowers the index in the infrared, is left out.

| Wavelength (nm) | Least | Middle | Greatest | Mean | Birefringence |
| --- | --- | --- | --- | --- | --- |
| 248 | 1.948 | 1.954 | 1.967 | 1.956 | 0.019 |
| 355 | 1.741 | 1.746 | 1.754 | 1.747 | 0.013 |
| 405 | 1.712 | 1.717 | 1.725 | 1.718 | 0.012 |
| 486 | 1.687 | 1.692 | 1.699 | 1.693 | 0.012 |
| 589 | 1.671 | 1.676 | 1.683 | 1.676 | 0.012 |
| 656 | 1.664 | 1.669 | 1.676 | 1.670 | 0.012 |
| 1064 | 1.649 | 1.654 | 1.660 | 1.654 | 0.012 |
| 1550 | 1.644 | 1.649 | 1.655 | 1.649 | 0.012 |
| 2500 | 1.641 | 1.646 | 1.653 | 1.647 | 0.012 |
| 5000 | 1.640 | 1.645 | 1.652 | 1.646 | 0.012 |

The Abbe number is (n₅₈₉ − 1)/(n₄₈₆ − n₆₅₆) = 0.6764/0.02302 = 29. Infrared phonons and excitons, which are missing, would both lower it.

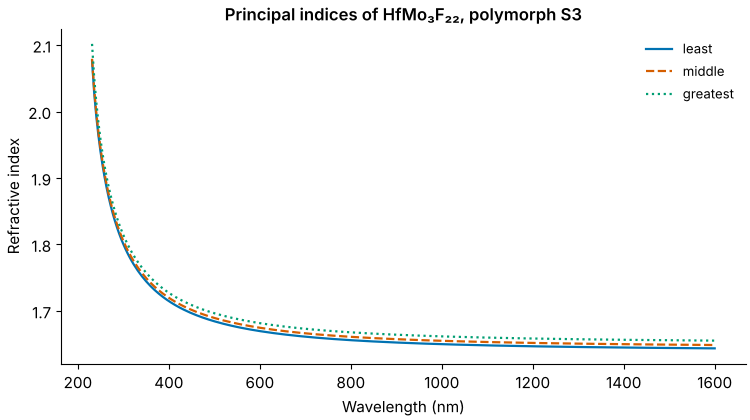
The three principal refractive indices where the crystal doesn't absorb by direct transitions, moved up by 1.33 eV to HSE06's gap. The lattice's part is left out.

Up to 4.10 eV the mean permittivity fits Sellmeier's form n² = 1.6659 + 1.0409 λ²/(λ² − 0.03132), with λ in µm, and misses by 2.4e-04 as a root mean square. From it come the group index, n − λ dn/dλ, and the dispersion of the group velocity, λ³/(2πc²) d²n/dλ². The lattice's part, which turns the dispersion negative in the infrared, is left out.

| Wavelength (nm) | Index | Group index | Dispersion (fs²/mm) |
| --- | --- | --- | --- |
| 355 | 1.747 | 2.009 | 688 |
| 405 | 1.718 | 1.895 | 487 |
| 486 | 1.693 | 1.801 | 331 |
| 589 | 1.676 | 1.744 | 237 |
| 656 | 1.670 | 1.723 | 201 |
| 1064 | 1.654 | 1.673 | 108 |
| 1550 | 1.649 | 1.658 | 71 |
| 2500 | 1.647 | 1.650 | 43 |

#### Excitons

The gap is indirect, so this is the exciton between the two band edges, and not the one that light makes directly. The band structure's run gave the edges' curvatures along x, y and z, as inverse masses in units of the free electron's: 0.066, 0.165, 0.000 for holes and 0.110, 0.115, 0.037 for electrons. Their means are 0.077 and 0.087, so the reduced mass is μ = 1/(0.077 + 0.087) = 6.085. With the electronic permittivity ε = 2.71, the hydrogen model binds an exciton by 13.606 eV × μ/ε² = 11303 meV, at a radius of 0.529 Å × ε/μ = 0.2 Å. That radius is under 8 Å, the least at which the model is trusted here, so the number only says that the exciton is tightly bound.

#### Error bars

Each value was found again from the coarser mesh's spectrum, and with the gap raised by its own error bar. Its error bar is the root of the sum of the two changes' squares. That covers the sampling of the Brillouin zone alone. The last column has each value with r²SCAN+rVV10's own gap, and so shows how much it hangs on the functional. Neither covers excitons, local fields or the lattice's motion.

|  | Finer mesh | Coarser mesh | Gap raised by its error bar | ± | With no shift |
| --- | --- | --- | --- | --- | --- |
| Mean electronic permittivity after the shift | 2.707 | 2.707 | 2.706 | 0.000 | 2.984 |
| Least principal permittivity | 2.688 | 2.688 | 2.688 | 0.000 | 2.963 |
| Greatest principal permittivity | 2.726 | 2.727 | 2.726 | 0.000 | 3.006 |
| Mean index at 589 nm | 1.6764 | 1.6765 | 1.6763 | 0.0001 | 1.7849 |
| Birefringence at 589 nm without local fields | 0.0120 | 0.0120 | 0.0120 | 0.0001 | 0.0135 |
| Abbe number | 29.4 | 29.4 | 29.4 | 0.0 | 17.2 |
| Energy at which absorption first reaches 1 per µm (eV) | 5.483 | 5.488 | 5.485 | 0.005 | 4.190 |
| Absorption 0.5 eV above the least direct gap (1/µm) | 11.02 | 11.09 | 11.02 | 0.07 | 8.49 |
| Absorption 1 eV above the least direct gap (1/µm) | 71.74 | 73.09 | 71.77 | 1.35 | 56.76 |
| Reflectance at 589 nm (%) | 6.39 | 6.39 | 6.39 | 0.00 | 7.94 |

The error bar of HSE06's gaps is the 0.0017 eV between its two meshes, and covers the mesh alone.

#### Limits

The shift rests on HSE06. Another hybrid can give another gap, which the error bars don't cover.

The exciton's radius is too small for the hydrogen model, so its binding is only a rough size.

Local fields differ between the axes, so they can change the birefringence by far more than its error bar here. A self-consistent response to a field includes them, and this spectrum doesn't.

Gaussians at a few k-points give the absorption just above the edge as separate bumps, and what they spill under the least direct gap is cut from ε₂ but kept in ε₁. So the onset and any thin film's efficiency are rough.



Further known sources of error: the limited number of empty bands.

## Carrier masses of HfMo3F22 (S3)

The bands are VASP's, in r²SCAN, with a Hubbard U where the polymorph has one.

The values are those of state S3, which stands for the polymorph.

### The bands

The cell, in Å, is the one relaxed in r²SCAN+rVV10, with 52 atoms. Tensors below are in its Cartesian frame, directions in square brackets are the nearest short multiples of its vectors, within 8°, and k-points are fractions of its reciprocal vectors.

```
    5.0025    -0.0080    -0.0016
   -0.0510     9.0398    -0.0057
   -2.4787    -4.5078    15.5752
```

The density was found in r²SCAN without spin–orbit coupling, in VASP, with plane waves to 500 eV on a 5×3×2 mesh. rVV10, which serves the forces, is left out.

VASP printed these iterations, with the energy, its change and the residuals:

```
       N       E                     dE             d eps       ncg     rms          rms(c)
DAV:   1    -0.546310132833E+03   -0.54631E+03   -0.10377E+01  9832   0.191E+01    0.435E+01
DAV:   2    -0.545850947489E+03    0.45919E+00   -0.11246E+00 11840   0.846E+00    0.340E+01
DAV:   3    -0.546719069731E+03   -0.86812E+00   -0.29199E+00 12376   0.109E+01    0.834E+00
DAV:   4    -0.545769881846E+03    0.94919E+00   -0.13630E+00 11704   0.827E+00    0.403E+00
DAV:   5    -0.545796950596E+03   -0.27069E-01   -0.27043E-01 12608   0.234E+00    0.247E+00
DAV:   6    -0.545798655409E+03   -0.17048E-02   -0.52000E-03 11544   0.416E-01    0.171E+00
DAV:   7    -0.545797663826E+03    0.99158E-03   -0.48580E-03 11296   0.379E-01    0.380E-01
DAV:   8    -0.545797221753E+03    0.44207E-03   -0.20516E-04  5824   0.911E-02    0.152E-01
DAV:   9    -0.545797174405E+03    0.47348E-04   -0.72829E-05  4696   0.443E-02    0.165E-01
DAV:  10    -0.545797138191E+03    0.36214E-04   -0.31005E-05  4680   0.561E-02    0.848E-02
DAV:  11    -0.545797131854E+03    0.63371E-05   -0.49773E-05  4536   0.304E-02
   1 F= -.54579713E+03 E0= -.54579713E+03  d E =-.205070E-22
```

Transport needs the bands' slopes within a few kT of each edge, which a uniform mesh smooths over where a valley is narrow. So the levels were found on an 8×6×4 mesh. No band bends sharply enough near an edge to need a finer spacing there. The mesh has 100 distinct k-points. 53 valence and 18 conduction bands come within 1.2 eV of the edges, and BoltzTraP2 fitted each by a Fourier series that reaches 115 Å in real space. The density, the levels and the fit took 4658 s on 16 CPUs (AMD EPYC).

These are the levels in eV that VASP returned at those k-points, beginning with the nearest to either edge. V1 is the highest valence level and C1 the lowest conduction level.

| k | V3 | V2 | V1 | C1 | C2 | C3 |
| --- | --- | --- | --- | --- | --- | --- |
| (0, 0, 0) | −2.6024 | −2.3491 | −2.3467 | 1.7854 | 1.7883 | 1.8248 |
| (0.5, 0.5, 0) | −2.5596 | −2.3381 | −2.3373 | 1.7999 | 1.8000 | 1.8211 |
| (0.5, 0.5, 0.25) | −2.5595 | −2.3382 | −2.3374 | 1.8004 | 1.8004 | 1.8228 |
| (0.5, 0.5, 0.5) | −2.5592 | −2.3382 | −2.3374 | 1.8008 | 1.8009 | 1.8248 |
| (0, 0, 0.25) | −2.6056 | −2.3493 | −2.3460 | 1.7861 | 1.7902 | 1.8244 |
| (0, 0, 0.5) | −2.6108 | −2.3496 | −2.3456 | 1.7871 | 1.7922 | 1.8242 |
| (0.375, 0.333, 0) | −2.5702 | −2.3414 | −2.3397 | 1.8032 | 1.8073 | 1.8284 |
| (0.375, 0.333, 0.5) | −2.5702 | −2.3409 | −2.3397 | 1.8039 | 1.8078 | 1.8284 |
| (0.375, 0.333, −0.25) | −2.5702 | −2.3410 | −2.3397 | 1.8040 | 1.8078 | 1.8285 |
| (0.375, 0.333, 0.25) | −2.5702 | −2.3414 | −2.3398 | 1.8031 | 1.8072 | 1.8285 |
| (0.375, 0.5, 0.5) | −2.5614 | −2.3477 | −2.3404 | 1.8063 | 1.8107 | 1.8338 |
| (0.375, 0.5, −0.25) | −2.5614 | −2.3476 | −2.3407 | 1.8058 | 1.8104 | 1.8339 |
| (0.375, 0.5, 0.25) | −2.5613 | −2.3473 | −2.3410 | 1.8051 | 1.8101 | 1.8336 |
| (0.375, 0.5, 0) | −2.5612 | −2.3470 | −2.3411 | 1.8047 | 1.8099 | 1.8329 |
| (0.5, 0.333, 0.5) | −2.5599 | −2.3500 | −2.3428 | 1.8003 | 1.8034 | 1.8222 |
| (0.5, 0.333, −0.25) | −2.5599 | −2.3498 | −2.3429 | 1.8003 | 1.8032 | 1.8217 |
| (0.5, 0.333, 0.25) | −2.5601 | −2.3496 | −2.3430 | 1.8001 | 1.8026 | 1.8206 |
| (0.5, 0.333, 0) | −2.5602 | −2.3497 | −2.3432 | 1.8002 | 1.8021 | 1.8199 |
| (0, 0.167, 0) | −2.6091 | −2.3572 | −2.3566 | 1.7924 | 1.7936 | 1.8249 |
| (0, 0.167, −0.25) | −2.6100 | −2.3570 | −2.3563 | 1.7927 | 1.7943 | 1.8248 |
| (0.25, 0.167, 0.25) | −2.5863 | −2.3490 | −2.3450 | 1.8079 | 1.8100 | 1.8452 |
| (0.25, 0.333, −0.25) | −2.5870 | −2.3475 | −2.3450 | 1.8100 | 1.8124 | 1.8368 |
| (0, 0.167, 0.25) | −2.6132 | −2.3573 | −2.3559 | 1.7935 | 1.7964 | 1.8245 |
| (0.25, 0.167, 0) | −2.5866 | −2.3487 | −2.3452 | 1.8075 | 1.8107 | 1.8445 |
| (0.25, 0.167, 0.5) | −2.5865 | −2.3488 | −2.3453 | 1.8076 | 1.8104 | 1.8451 |
| (0.25, 0.167, −0.25) | −2.5869 | −2.3484 | −2.3453 | 1.8074 | 1.8110 | 1.8448 |
| (0.25, 0.333, 0) | −2.5870 | −2.3474 | −2.3453 | 1.8100 | 1.8117 | 1.8361 |
| (0.25, 0.333, 0.5) | −2.5872 | −2.3472 | −2.3454 | 1.8099 | 1.8121 | 1.8366 |
| (0, 0.167, 0.5) | −2.6150 | −2.3574 | −2.3558 | 1.7939 | 1.7970 | 1.8244 |
| (0.25, 0.333, 0.25) | −2.5872 | −2.3469 | −2.3458 | 1.8104 | 1.8111 | 1.8359 |
| (0.125, 0.167, 0.25) | −2.5910 | −2.3502 | −2.3464 | 1.8002 | 1.8011 | 1.8352 |
| (0.125, 0.167, 0.5) | −2.5907 | −2.3500 | −2.3465 | 1.8000 | 1.8010 | 1.8355 |
| (0.125, 0.167, 0) | −2.5885 | −2.3496 | −2.3470 | 1.7986 | 1.8004 | 1.8360 |
| (0.125, 0, 0) | −2.5851 | −2.3533 | −2.3509 | 1.7956 | 1.7970 | 1.8336 |
| (0.125, 0.167, −0.25) | −2.5884 | −2.3495 | −2.3473 | 1.7984 | 1.8002 | 1.8363 |
| (0.125, 0, −0.25) | −2.5860 | −2.3534 | −2.3509 | 1.7957 | 1.7977 | 1.8333 |
| (0.125, 0, 0.25) | −2.5874 | −2.3537 | −2.3508 | 1.7962 | 1.7988 | 1.8328 |
| (0.125, 0, 0.5) | −2.5887 | −2.3538 | −2.3507 | 1.7964 | 1.7993 | 1.8326 |
| (0.5, 0, 0.5) | −2.5914 | −2.3750 | −2.3740 | 1.7973 | 1.8019 | 1.8218 |
| (0.5, 0, 0) | −2.5907 | −2.3748 | −2.3741 | 1.7979 | 1.8015 | 1.8216 |
| (0.375, 0.167, −0.25) | −2.5795 | −2.3553 | −2.3506 | 1.8075 | 1.8088 | 1.8276 |
| (0.5, 0, 0.25) | −2.5911 | −2.3752 | −2.3742 | 1.7990 | 1.7998 | 1.8217 |
| (0.375, 0.167, 0) | −2.5792 | −2.3552 | −2.3507 | 1.8078 | 1.8088 | 1.8265 |
| (0.5, 0.167, 0.5) | −2.5728 | −2.3683 | −2.3610 | 1.7991 | 1.8027 | 1.8212 |
| (0.375, 0.167, 0.25) | −2.5792 | −2.3553 | −2.3508 | 1.8081 | 1.8086 | 1.8260 |
| (0.375, 0.167, 0.5) | −2.5793 | −2.3553 | −2.3508 | 1.8076 | 1.8089 | 1.8266 |
| (0.5, 0.167, 0) | −2.5729 | −2.3681 | −2.3611 | 1.7995 | 1.8021 | 1.8213 |
| (0.5, 0.167, 0.25) | −2.5731 | −2.3683 | −2.3612 | 1.7995 | 1.8016 | 1.8219 |
| (0.5, 0.167, −0.25) | −2.5727 | −2.3684 | −2.3609 | 1.7998 | 1.8021 | 1.8209 |
| (0.125, −0.167, 0) | −2.5918 | −2.3711 | −2.3677 | 1.8021 | 1.8034 | 1.8301 |
| (0.125, −0.167, 0.25) | −2.5928 | −2.3711 | −2.3677 | 1.8024 | 1.8044 | 1.8298 |
| (0.125, −0.167, −0.25) | −2.5936 | −2.3711 | −2.3677 | 1.8026 | 1.8047 | 1.8296 |
| (0.125, −0.167, 0.5) | −2.5949 | −2.3709 | −2.3676 | 1.8032 | 1.8058 | 1.8294 |
| (0.375, −0.333, 0.5) | −2.5601 | −2.3675 | −2.3549 | 1.8121 | 1.8177 | 1.8347 |
| (0.375, −0.333, 0.25) | −2.5602 | −2.3673 | −2.3550 | 1.8112 | 1.8173 | 1.8327 |
| (0.375, −0.333, −0.25) | −2.5600 | −2.3672 | −2.3552 | 1.8109 | 1.8171 | 1.8321 |
| (0.25, 0.5, −0.25) | −2.5793 | −2.3657 | −2.3554 | 1.8175 | 1.8218 | 1.8346 |
| (0.25, 0.5, 0.5) | −2.5794 | −2.3656 | −2.3555 | 1.8175 | 1.8218 | 1.8346 |
| (0.375, −0.333, 0) | −2.5601 | −2.3669 | −2.3555 | 1.8100 | 1.8166 | 1.8306 |
| (0.25, 0.5, 0) | −2.5799 | −2.3652 | −2.3560 | 1.8163 | 1.8219 | 1.8341 |
| (0.25, 0.5, 0.25) | −2.5800 | −2.3651 | −2.3560 | 1.8163 | 1.8219 | 1.8342 |
| (0, 0.333, −0.25) | −2.6256 | −2.3790 | −2.3738 | 1.8061 | 1.8089 | 1.8270 |
| (0, 0.333, 0) | −2.6248 | −2.3788 | −2.3736 | 1.8070 | 1.8093 | 1.8268 |
| (0.125, 0.333, 0) | −2.6010 | −2.3621 | −2.3592 | 1.8093 | 1.8128 | 1.8325 |
| (0.125, 0.333, −0.25) | −2.6000 | −2.3624 | −2.3593 | 1.8082 | 1.8123 | 1.8349 |
| (0.375, 0, −0.25) | −2.5799 | −2.3713 | −2.3703 | 1.8077 | 1.8128 | 1.8296 |
| (0.125, 0.333, 0.5) | −2.6013 | −2.3617 | −2.3595 | 1.8095 | 1.8129 | 1.8319 |
| (0.375, 0, 0) | −2.5799 | −2.3713 | −2.3704 | 1.8079 | 1.8135 | 1.8291 |
| (0.375, 0, 0.5) | −2.5798 | −2.3716 | −2.3704 | 1.8081 | 1.8145 | 1.8282 |
| (0.125, 0.333, 0.25) | −2.6024 | −2.3613 | −2.3599 | 1.8111 | 1.8130 | 1.8295 |
| (0.375, 0, 0.25) | −2.5796 | −2.3715 | −2.3702 | 1.8086 | 1.8152 | 1.8277 |
| (0, 0.333, 0.5) | −2.6236 | −2.3785 | −2.3736 | 1.8091 | 1.8103 | 1.8265 |
| (0.375, −0.167, 0) | −2.5691 | −2.3801 | −2.3708 | 1.8096 | 1.8167 | 1.8313 |
| (0.25, 0, 0.25) | −2.5777 | −2.3625 | −2.3613 | 1.8113 | 1.8154 | 1.8515 |
| (0.375, −0.167, −0.25) | −2.5691 | −2.3802 | −2.3708 | 1.8097 | 1.8169 | 1.8313 |
| (0.25, 0, 0) | −2.5784 | −2.3625 | −2.3614 | 1.8112 | 1.8157 | 1.8502 |
| (0.25, 0, 0.5) | −2.5777 | −2.3623 | −2.3614 | 1.8113 | 1.8154 | 1.8525 |
| (0.25, 0, −0.25) | −2.5785 | −2.3625 | −2.3614 | 1.8111 | 1.8157 | 1.8511 |
| (0, 0.333, 0.25) | −2.6233 | −2.3783 | −2.3737 | 1.8102 | 1.8108 | 1.8263 |
| (0.375, −0.167, 0.25) | −2.5691 | −2.3805 | −2.3705 | 1.8108 | 1.8186 | 1.8320 |
| (0.375, −0.167, 0.5) | −2.5690 | −2.3806 | −2.3705 | 1.8110 | 1.8188 | 1.8322 |
| (0.125, −0.333, 0) | −2.6072 | −2.3890 | −2.3785 | 1.8126 | 1.8163 | 1.8283 |
| (0.125, −0.333, 0.25) | −2.6066 | −2.3890 | −2.3784 | 1.8128 | 1.8164 | 1.8283 |
| (0.125, −0.333, −0.25) | −2.6056 | −2.3893 | −2.3784 | 1.8148 | 1.8171 | 1.8277 |
| (0.125, −0.333, 0.5) | −2.6053 | −2.3892 | −2.3783 | 1.8150 | 1.8172 | 1.8277 |
| (0.125, 0.5, 0.25) | −2.6113 | −2.3832 | −2.3744 | 1.8180 | 1.8257 | 1.8280 |
| (0.25, −0.333, 0.5) | −2.5719 | −2.3845 | −2.3699 | 1.8251 | 1.8327 | 1.8336 |
| (0.25, −0.333, −0.25) | −2.5722 | −2.3843 | −2.3702 | 1.8250 | 1.8322 | 1.8335 |
| (0.25, −0.333, 0.25) | −2.5724 | −2.3841 | −2.3704 | 1.8249 | 1.8323 | 1.8330 |
| (0.25, −0.167, 0.5) | −2.5709 | −2.3822 | −2.3737 | 1.8188 | 1.8243 | 1.8453 |
| (0.25, −0.167, 0.25) | −2.5712 | −2.3821 | −2.3737 | 1.8189 | 1.8241 | 1.8452 |
| (0.25, −0.167, −0.25) | −2.5713 | −2.3820 | −2.3739 | 1.8189 | 1.8241 | 1.8451 |
| (0.25, −0.333, 0) | −2.5728 | −2.3839 | −2.3706 | 1.8247 | 1.8321 | 1.8327 |
| (0.125, 0.5, 0) | −2.6107 | −2.3833 | −2.3739 | 1.8190 | 1.8253 | 1.8279 |
| (0.25, −0.167, 0) | −2.5716 | −2.3821 | −2.3740 | 1.8190 | 1.8239 | 1.8449 |
| (0, 0.5, 0.5) | −2.6252 | −2.3914 | −2.3822 | 1.8196 | 1.8252 | 1.8260 |
| (0, 0.5, 0.25) | −2.6253 | −2.3915 | −2.3824 | 1.8199 | 1.8247 | 1.8257 |
| (0.125, 0.5, 0.5) | −2.6103 | −2.3837 | −2.3737 | 1.8200 | 1.8247 | 1.8277 |
| (0, 0.5, 0) | −2.6253 | −2.3913 | −2.3821 | 1.8207 | 1.8250 | 1.8251 |
| (0.125, 0.5, −0.25) | −2.6098 | −2.3842 | −2.3737 | 1.8214 | 1.8239 | 1.8273 |

BoltzTraP2 returned −2.3371 eV for the valence band's top and 1.7854 eV for the conduction band's bottom. Their difference is a gap of 4.122 eV, against 4.132 eV in the run that relaxed the cell, which had rVV10 and other settings. A semilocal gap is too narrow, and a hybrid functional widens it by mixing in exact exchange. In separate runs in our DFT code, the dielectric-dependent hybrid of r²SCAN made this state's gap 4.092 eV wider than r²SCAN did, so for transport the two sides were moved that much further apart. That matters only for carriers that heat excites across it, and leaves the masses as they are.

A series can swing between its points, so 40 further k-points beside the edges were calculated and kept out of the fit:

| k | V1 calculated | V1 fitted | C1 calculated | C1 fitted |
| --- | --- | --- | --- | --- |
| (0.004, −0.012, −0.011) | −2.3468 | −2.3468 | 1.7855 | 1.7855 |
| (−0.02, −0.009, 0.028) | −2.3467 | −2.3467 | 1.7857 | 1.7857 |
| (−0.012, 0.032, −0.071) | −2.3473 | −2.3474 | 1.7858 | 1.7859 |
| (−0.051, 0.059, 0.057) | −2.3507 | −2.3507 | 1.7882 | 1.7884 |
| (0.004, −0.012, 0.239) | −2.3461 | −2.3461 | 1.7860 | 1.7861 |
| (−0.02, −0.009, 0.278) | −2.3461 | −2.3460 | 1.7864 | 1.7865 |
| (−0.012, 0.032, 0.179) | −2.3469 | −2.3470 | 1.7861 | 1.7862 |
| (−0.051, 0.059, 0.307) | −2.3503 | −2.3502 | 1.7890 | 1.7892 |
| (0.004, −0.012, 0.489) | −2.3457 | −2.3457 | 1.7870 | 1.7871 |
| (−0.02, −0.009, −0.472) | −2.3457 | −2.3457 | 1.7872 | 1.7874 |
| (−0.012, 0.032, 0.429) | −2.3464 | −2.3464 | 1.7872 | 1.7874 |
| (−0.051, 0.059, −0.443) | −2.3499 | −2.3500 | 1.7895 | 1.7896 |
| (0.004, 0.155, −0.011) | −2.3550 | −2.3551 | 1.7916 | 1.7916 |
| (−0.02, 0.158, 0.028) | −2.3576 | −2.3575 | 1.7921 | 1.7921 |
| (−0.012, 0.199, −0.071) | −2.3612 | −2.3611 | 1.7950 | 1.7945 |
| (−0.051, 0.226, 0.057) | −2.3673 | −2.3676 | 1.7990 | 1.7982 |
| (0.004, 0.155, −0.261) | −2.3546 | −2.3548 | 1.7919 | 1.7920 |
| (−0.02, 0.158, −0.222) | −2.3574 | −2.3572 | 1.7923 | 1.7923 |
| (−0.012, 0.199, −0.321) | −2.3609 | −2.3607 | 1.7956 | 1.7954 |
| (−0.051, 0.226, −0.193) | −2.3674 | −2.3676 | 1.7989 | 1.7980 |
| (0.379, 0.322, −0.011) | −2.3400 | −2.3400 | 1.8031 | 1.8033 |
| (0.355, 0.325, 0.028) | −2.3402 | −2.3401 | 1.8046 | 1.8046 |
| (0.363, 0.365, −0.071) | −2.3395 | −2.3393 | 1.8041 | 1.8038 |
| (0.324, 0.392, 0.057) | −2.3413 | −2.3414 | 1.8069 | 1.8065 |
| (0.379, 0.322, 0.239) | −2.3400 | −2.3401 | 1.8030 | 1.8031 |
| (0.355, 0.325, 0.278) | −2.3403 | −2.3402 | 1.8046 | 1.8045 |
| (0.363, 0.365, 0.179) | −2.3398 | −2.3394 | 1.8036 | 1.8034 |
| (0.324, 0.392, 0.307) | −2.3413 | −2.3415 | 1.8072 | 1.8067 |
| (−0.496, 0.488, −0.011) | −2.3373 | −2.3373 | 1.7999 | 1.7999 |
| (0.48, 0.491, 0.028) | −2.3374 | −2.3373 | 1.7996 | 1.7999 |
| (0.488, −0.468, −0.071) | −2.3374 | −2.3377 | 1.8001 | 1.8001 |
| (0.449, −0.441, 0.057) | −2.3391 | −2.3398 | 1.8014 | 1.8012 |
| (−0.496, 0.488, 0.239) | −2.3373 | −2.3374 | 1.8003 | 1.8004 |
| (0.48, 0.491, 0.278) | −2.3374 | −2.3374 | 1.8001 | 1.8005 |
| (0.488, −0.468, 0.179) | −2.3374 | −2.3377 | 1.8004 | 1.8003 |
| (0.449, −0.441, 0.307) | −2.3389 | −2.3396 | 1.8023 | 1.8020 |
| (−0.496, 0.488, 0.489) | −2.3373 | −2.3374 | 1.8008 | 1.8008 |
| (0.48, 0.491, −0.472) | −2.3373 | −2.3373 | 1.8005 | 1.8009 |
| (0.488, −0.468, 0.429) | −2.3372 | −2.3377 | 1.8010 | 1.8009 |
| (0.449, −0.441, −0.443) | −2.3389 | −2.3395 | 1.8026 | 1.8023 |

Over all the bands, weighted by how near each level is to its edge, the root mean square miss is 0.9 meV. The series doesn't overshoot the calculated edges.

### Valleys and band edges

A valley is a minimum of a band's distance from the gap. Minima with a barrier of under 15 meV between them count as one valley, which is placed at a point of symmetry if it holds one, and its depth is that of its lowest point. These lie within 0.3 eV of their edge. Copies are those that symmetry makes, less any that are joined in that way, and more copies or bands hold more carriers at the same energy.

| Carriers | k | Depth (eV) | Copies | Bands |
| --- | --- | --- | --- | --- |
| holes | (0.5, 0.5, 0) | 0.000 | 1 | 2 |
| holes | (0.5, 0.5, 0.5) | 0.221 | 1 | 2 |
| holes | (0.319, 0, 0.333) | 0.280 | 2 | 1 |
| electrons | (0, 0, 0) | 0.000 | 1 | 2 |
| electrons | (0.5, 0.5, 0) | 0.034 | 1 | 2 |
| electrons | (0, 0.5, 0.5) | 0.041 | 1 | 1 |
| electrons | (0.5, 0.5, 0.5) | 0.056 | 1 | 6 |
| electrons | (0.5, 0, 0) | 0.150 | 1 | 1 |
| electrons | (0.292, −0.167, −0.208) | 0.159 | 2 | 1 |
| electrons | (0.5, 0.5, 0) | 0.168 | 1 | 1 |
| electrons | (0.5, 0, 0.5) | 0.179 | 1 | 1 |
| electrons | (0.5, 0, 0) | 0.192 | 1 | 1 |
| electrons | (0.5, 0, 0.5) | 0.213 | 1 | 1 |

The highest valence band is 0.05 eV wide among the calculated points, and the lowest conduction band 0.04 eV.

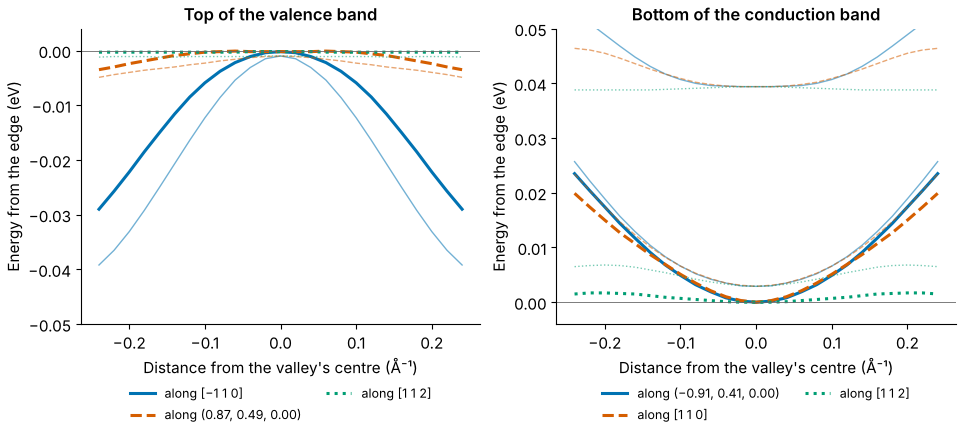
The interpolated bands of HfMo3F22 (S3) near each edge, in r²SCAN, along the three principal axes of that side's conductivity. Thick lines are the band at the edge, and thin ones any of the next three that come into view. The two panels have their own scales.

The band at the holes' edge, in eV from that edge, through k = (0.5, 0.5, 0):

| Distance (Å⁻¹) | Along [−1 1 0] | Along (0.87, 0.49, 0.00) | Along [1 1 2] |
| --- | --- | --- | --- |
| −0.24 | −0.0290 | −0.0035 | −0.0003 |
| −0.22 | −0.0257 | −0.0030 | −0.0003 |
| −0.20 | −0.0222 | −0.0024 | −0.0003 |
| −0.18 | −0.0185 | −0.0019 | −0.0003 |
| −0.16 | −0.0150 | −0.0014 | −0.0003 |
| −0.14 | −0.0116 | −0.0009 | −0.0003 |
| −0.12 | −0.0085 | −0.0006 | −0.0003 |
| −0.10 | −0.0059 | −0.0003 | −0.0003 |
| −0.08 | −0.0038 | −0.0002 | −0.0003 |
| −0.06 | −0.0022 | −0.0001 | −0.0003 |
| −0.04 | −0.0011 | −0.0002 | −0.0002 |
| −0.02 | −0.0004 | −0.0002 | −0.0002 |
| 0.00 | −0.0002 | −0.0002 | −0.0002 |
| 0.02 | −0.0004 | −0.0002 | −0.0002 |
| 0.04 | −0.0011 | −0.0002 | −0.0002 |
| 0.06 | −0.0022 | −0.0001 | −0.0003 |
| 0.08 | −0.0038 | −0.0002 | −0.0003 |
| 0.10 | −0.0059 | −0.0003 | −0.0003 |
| 0.12 | −0.0085 | −0.0006 | −0.0003 |
| 0.14 | −0.0116 | −0.0009 | −0.0003 |
| 0.16 | −0.0150 | −0.0014 | −0.0003 |
| 0.18 | −0.0185 | −0.0019 | −0.0003 |
| 0.20 | −0.0222 | −0.0024 | −0.0003 |
| 0.22 | −0.0257 | −0.0030 | −0.0003 |
| 0.24 | −0.0290 | −0.0035 | −0.0003 |

Its rise is its mean move away from the gap at ±0.04 Å⁻¹, and a parabola has m/mₑ = 3.81 eV Å² × k² over that rise. These masses are the fitted series' at this one point, and the next section's average over all the warm carriers.

| Along | Rise (meV) | Mass (mₑ) |
| --- | --- | --- |
| [−1 1 0] | 0.90 | 6.8 |
| (0.87, 0.49, 0.00) | 0.00 | flat |
| [1 1 2] | 0.00 | flat |

The band at the electrons' edge, in eV from that edge, through k = (0, 0, 0):

| Distance (Å⁻¹) | Along (−0.91, 0.41, 0.00) | Along [1 1 0] | Along [1 1 2] |
| --- | --- | --- | --- |
| −0.24 | 0.0235 | 0.0199 | 0.0015 |
| −0.22 | 0.0204 | 0.0174 | 0.0017 |
| −0.20 | 0.0174 | 0.0150 | 0.0017 |
| −0.18 | 0.0144 | 0.0127 | 0.0016 |
| −0.16 | 0.0117 | 0.0107 | 0.0015 |
| −0.14 | 0.0091 | 0.0087 | 0.0012 |
| −0.12 | 0.0068 | 0.0069 | 0.0009 |
| −0.10 | 0.0049 | 0.0051 | 0.0007 |
| −0.08 | 0.0032 | 0.0035 | 0.0005 |
| −0.06 | 0.0019 | 0.0021 | 0.0003 |
| −0.04 | 0.0008 | 0.0010 | 0.0001 |
| −0.02 | 0.0002 | 0.0003 | 0.0000 |
| 0.00 | 0.0000 | 0.0000 | 0.0000 |
| 0.02 | 0.0002 | 0.0003 | 0.0000 |
| 0.04 | 0.0008 | 0.0010 | 0.0001 |
| 0.06 | 0.0019 | 0.0021 | 0.0003 |
| 0.08 | 0.0032 | 0.0035 | 0.0005 |
| 0.10 | 0.0049 | 0.0051 | 0.0007 |
| 0.12 | 0.0068 | 0.0069 | 0.0009 |
| 0.14 | 0.0091 | 0.0087 | 0.0012 |
| 0.16 | 0.0117 | 0.0107 | 0.0015 |
| 0.18 | 0.0144 | 0.0127 | 0.0016 |
| 0.20 | 0.0174 | 0.0150 | 0.0017 |
| 0.22 | 0.0204 | 0.0174 | 0.0017 |
| 0.24 | 0.0235 | 0.0199 | 0.0015 |

Its rises and masses are found in the same way. A rise that is smaller than the fit's miss gives only a rough mass.

| Along | Rise (meV) | Mass (mₑ) |
| --- | --- | --- |
| (−0.91, 0.41, 0.00) | 0.80 | 7.6 |
| [1 1 0] | 1.00 | 6.1 |
| [1 1 2] | 0.10 | flat |

### Effective masses

The mass that counts for conduction averages over every valley and band that the carriers occupy. With one time τ between collisions, σ = ne²τ/m, so the calculated σ/τ and n give the tensor 1/m without any knowledge of τ.

For holes at 300 K, BoltzTraP2 returned these densities and conductivities, with σ/τ in 10¹⁶ S/(m s):

| Fermi level into the band (eV) | Holes per cm³ | xx | xy | xz | yy | yz | zz |
| --- | --- | --- | --- | --- | --- | --- | --- |
| −0.320 | 1.07×10¹⁶ | 0.0007 | −0.0011 | 0.0000 | 0.0020 | 0.0000 | 0.0000 |
| −0.300 | 2.31×10¹⁶ | 0.0014 | −0.0023 | 0.0000 | 0.0043 | 0.0000 | 0.0000 |
| −0.280 | 5.02×10¹⁶ | 0.0031 | −0.0050 | 0.0000 | 0.0092 | 0.0000 | 0.0000 |
| −0.260 | 1.09×10¹⁷ | 0.0068 | −0.0109 | 0.0000 | 0.0200 | 0.0000 | 0.0000 |
| −0.240 | 2.36×10¹⁷ | 0.0147 | −0.0237 | 0.0000 | 0.0433 | 0.0000 | 0.0000 |
| −0.220 | 5.11×10¹⁷ | 0.0318 | −0.0513 | 0.0000 | 0.0939 | 0.0000 | 0.0001 |
| −0.200 | 1.11×10¹⁸ | 0.0688 | −0.1112 | 0.0000 | 0.2036 | −0.0001 | 0.0001 |
| −0.180 | 2.40×10¹⁸ | 0.1491 | −0.2408 | 0.0001 | 0.4411 | −0.0002 | 0.0003 |
| −0.160 | 5.20×10¹⁸ | 0.3229 | −0.5215 | 0.0002 | 0.9551 | −0.0003 | 0.0007 |
| −0.140 | 1.13×10¹⁹ | 0.6983 | −1.1279 | 0.0005 | 2.0658 | −0.0007 | 0.0014 |
| −0.120 | 2.43×10¹⁹ | 1.5062 | −2.4331 | 0.0010 | 4.4563 | −0.0016 | 0.0031 |
| −0.100 | 5.24×10¹⁹ | 3.2306 | −5.2198 | 0.0022 | 9.5598 | −0.0034 | 0.0067 |

Between those rows, the 1.0×10¹⁷ holes per cm³ of a net doping of 10¹⁷ have this σ/τ, in the same unit:

```
    0.006217    -0.010042     0.000004
   -0.010042     0.018392    -0.000007
    0.000004    -0.000007     0.000013
```

Dividing by ne²/mₑ = 0.2818, also in that unit, gives 1/m in 1/mₑ:

```
    0.02206    -0.03563     0.00002
   -0.03563     0.06527    -0.00002
    0.00002    -0.00002     0.00005
```

Its principal masses are 12 along [−1 1 0], over 30 along (0.87, 0.49, 0.00) and over 30 along [1 1 2]. The conductivity mass of grains side by side is their harmonic mean, 34.3 mₑ, which says only that the band is flat and its carriers are localised. The Fermi level lies 0.262 eV from the edge, inside the gap, where one parabolic band of free electrons would hold 9.90×10¹⁴ per cm³. The density-of-states mass is therefore (1.00×10¹⁷/9.90×10¹⁴)^(2/3) = 21.7 mₑ.

With four different tenths of the k-points left out of the fit, though never the two at the edges, the conductivity mass is 34.40, 34.37, 34.35 and 34.38. Its largest change, 0.067 mₑ, is taken as the error from the sampling.

For electrons at 300 K, BoltzTraP2 returned these densities and conductivities, with σ/τ in 10¹⁶ S/(m s):

| Fermi level into the band (eV) | Electrons per cm³ | xx | xy | xz | yy | yz | zz |
| --- | --- | --- | --- | --- | --- | --- | --- |
| −0.330 | 1.06×10¹⁶ | 0.0007 | −0.0001 | 0.0000 | 0.0005 | 0.0000 | 0.0000 |
| −0.310 | 2.29×10¹⁶ | 0.0015 | −0.0002 | 0.0000 | 0.0011 | 0.0000 | 0.0001 |
| −0.290 | 4.96×10¹⁶ | 0.0032 | −0.0005 | 0.0000 | 0.0024 | 0.0000 | 0.0002 |
| −0.270 | 1.08×10¹⁷ | 0.0070 | −0.0010 | 0.0000 | 0.0053 | 0.0000 | 0.0004 |
| −0.250 | 2.33×10¹⁷ | 0.0152 | −0.0021 | 0.0000 | 0.0114 | 0.0000 | 0.0008 |
| −0.230 | 5.05×10¹⁷ | 0.0329 | −0.0047 | 0.0000 | 0.0248 | 0.0000 | 0.0017 |
| −0.210 | 1.10×10¹⁸ | 0.0714 | −0.0101 | 0.0000 | 0.0537 | 0.0000 | 0.0038 |
| −0.190 | 2.37×10¹⁸ | 0.1548 | −0.0219 | 0.0000 | 0.1164 | −0.0001 | 0.0082 |
| −0.170 | 5.14×10¹⁸ | 0.3353 | −0.0474 | 0.0000 | 0.2522 | −0.0001 | 0.0177 |
| −0.150 | 1.11×10¹⁹ | 0.7261 | −0.1025 | −0.0001 | 0.5459 | −0.0003 | 0.0383 |
| −0.130 | 2.41×10¹⁹ | 1.5704 | −0.2216 | −0.0001 | 1.1804 | −0.0006 | 0.0830 |
| −0.110 | 5.22×10¹⁹ | 3.3877 | −0.4775 | −0.0003 | 2.5448 | −0.0013 | 0.1794 |

Between those rows, the 1.0×10¹⁷ electrons per cm³ of a net doping of 10¹⁷ have this σ/τ, in the same unit:

```
    0.006520    -0.000921    -0.000001
   -0.000921     0.004904    -0.000002
   -0.000001    -0.000002     0.000344
```

Dividing by ne²/mₑ = 0.2818, also in that unit, gives 1/m in 1/mₑ:

```
    0.02314    -0.00327     0.00000
   -0.00327     0.01740    -0.00001
    0.00000    -0.00001     0.00122
```

Its principal masses are over 30 along (0.91, −0.41, 0.00), over 30 along [1 1 0] and over 30 along [1 1 2]. The conductivity mass of grains side by side is their harmonic mean, 71.8 mₑ, which says only that the band is flat and its carriers are localised. The Fermi level lies 0.272 eV from the edge, inside the gap, where one parabolic band of free electrons would hold 6.79×10¹⁴ per cm³. The density-of-states mass is therefore (1.00×10¹⁷/6.79×10¹⁴)^(2/3) = 27.9 mₑ.

With four different tenths of the k-points left out of the fit, though never the two at the edges, the conductivity mass is 72.14, 71.76, 72.16 and 73.06. Its largest change, 1.2 mₑ, is taken as the error from the sampling. BoltzTraP2's four fits and sums, for both carriers, took 44 s on 4 CPUs (AMD EPYC).

Hotter carriers reach further from the edge, where a band is no longer a parabola and other valleys begin:

| Carriers | T (K) | Lightest | Middle | Heaviest | Conductivity mass | Density-of-states mass |
| --- | --- | --- | --- | --- | --- | --- |
| holes | 300 | 11.7 | over 30 | over 30 | over 30 | 21.7 |
| holes | 600 | 22.1 | over 30 | over 30 | over 30 | 14.0 |
| holes | 900 | over 30 | over 30 | over 30 | over 30 | 10.7 |
| electrons | 300 | over 30 | over 30 | over 30 | over 30 | 27.9 |
| electrons | 600 | over 30 | over 30 | over 30 | over 30 | 25.0 |
| electrons | 900 | over 30 | over 30 | over 30 | over 30 | 22.3 |

### The undoped crystal

A band holds carriers as N = 2(m kT/2πħ²)^(3/2) levels at its edge would, with m the density-of-states mass above. Heat then excites nᵢ = √(N_c N_v) exp(−E_g/2kT) of each kind. The gap is 4.122 + 4.092 = 8.214 eV, with the correction from the dielectric-dependent hybrid of r²SCAN, and is kept at its value for atoms at rest. Hybrids differ in how much exact exchange they mix in, and so in the gap. In the calculation of this polymorph's optics, HSE06 widens it by 5.458 − 4.130 = 1.328 eV. That would multiply nᵢ at 300 K by exp((4.092 − 1.328) eV/2kT), which is about 1.6×10²³, and shows how uncertain nᵢ is.

| T (K) | N_c (per cm³) | N_v (per cm³) | E_g/2kT | nᵢ (per cm³) | Fermi level above the valence top (eV) |
| --- | --- | --- | --- | --- | --- |
| 300 | 3.69×10²¹ | 2.54×10²¹ | 158.88 | 3.07×10⁻⁴⁸ | 4.102 |
| 600 | 8.86×10²¹ | 3.73×10²¹ | 79.44 | 1.82×10⁻¹³ | 4.085 |
| 900 | 1.37×10²² | 4.59×10²¹ | 52.96 | 0.0795 | 4.065 |

### Limits

A mass's error bar is its largest change when a tenth of the k-points is left out of the fit. That covers the sampling alone, and not the functional or the model. Spin–orbit coupling is left out of S3, though heavy elements make up much of a band edge in the run that relaxed the cell, so that side's mass is uncertain. No Boltzmann mobility is given for holes. The holes' conductivity mass is over 3 electron masses, so they would go only about an atomic spacing between collisions, and band transport doesn't describe them. No Boltzmann mobility is given for electrons. The electrons' conductivity mass is over 3 electron masses, so they would go only about an atomic spacing between collisions, and band transport doesn't describe them. Whether the crystal can be doped is a question for its defects.

## Thermoelectric transport in HfMo3F22 (S3)

The bands are VASP's, in r²SCAN, with a Hubbard U where the polymorph has one.

The values are those of state S3, which stands for the polymorph. The bands, and any rates of scattering, are those of the calculation of the carriers.

### From the bands alone

The Seebeck coefficient S is the mean entropy that a carrier takes with it, over its charge. It depends on how the time between collisions changes with energy, and not on its size, so with few carriers, all of one kind, the bands nearly settle it. Rigid bands are filled to each doping. Two simple models show how much it hangs on the scattering: one time for all carriers, and a rate in proportion to the density of states, as sound waves give. σ/τ is the conductivity for each second of that one time. A mean S is tr(σS)/tr σ, in which each direction counts by its conductivity, so off-diagonal terms can put it outside the three entries shown. The second model's rate can turn the sign of S, which is that model's doing and no prediction. Where heat excites about as many carriers as the doping gives, electrons and holes cancel in S, which then hangs on the gap and on the ratio of their times.

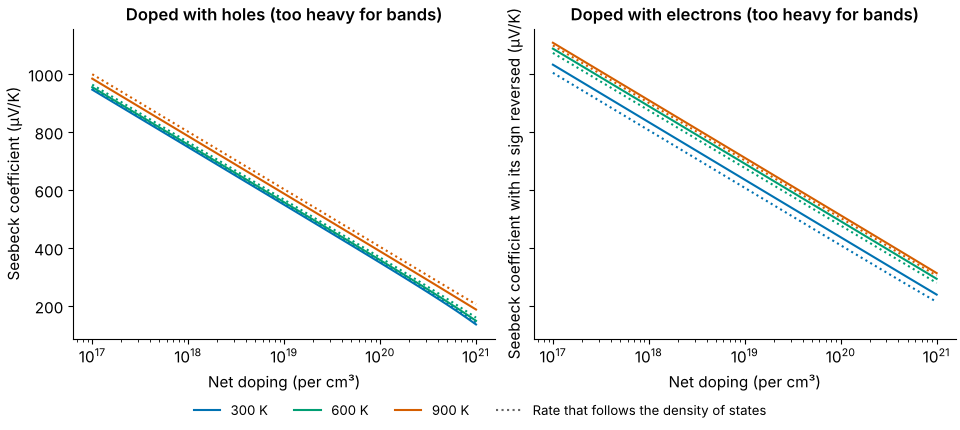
The Seebeck coefficient of HfMo3F22 (S3) from its bands alone, for grains side by side. Solid lines give every carrier the same time between collisions, and dotted ones a rate of scattering in proportion to the density of states. Where the carriers are too heavy for bands, the values are only formal.

With holes, which are too heavy for band transport, so that these are formal values, BoltzTraP2's sums give the following, with S in μV/K:

| T (K) | Net doping per cm³ | Fermi level into the band (eV) | S xx | S yy | S zz | Mean S | Mean S in the second model | σ/τ (S/(m s)) |
| --- | --- | --- | --- | --- | --- | --- | --- | --- |
| 300 | 10¹⁷ | −0.262 | +939 | +946 | +936 | +946 | +950 | 8.21×10¹³ |
| 300 | 3×10¹⁷ | −0.234 | +845 | +851 | +841 | +851 | +855 | 2.46×10¹⁴ |
| 300 | 10¹⁸ | −0.203 | +741 | +747 | +737 | +747 | +751 | 8.21×10¹⁴ |
| 300 | 3×10¹⁸ | −0.174 | +646 | +653 | +643 | +653 | +657 | 2.46×10¹⁵ |
| 300 | 10¹⁹ | −0.143 | +542 | +549 | +539 | +549 | +553 | 8.20×10¹⁵ |
| 300 | 3×10¹⁹ | −0.115 | +448 | +454 | +444 | +454 | +458 | 2.45×10¹⁶ |
| 300 | 10²⁰ | −0.083 | +343 | +349 | +339 | +349 | +353 | 8.08×10¹⁶ |
| 300 | 3×10²⁰ | −0.053 | +246 | +252 | +242 | +251 | +256 | 2.35×10¹⁷ |
| 300 | 10²¹ | −0.018 | +133 | +137 | +128 | +136 | +142 | 6.93×10¹⁷ |
| 600 | 10¹⁷ | −0.544 | +1058 | +975 | +1062 | +955 | +963 | 4.40×10¹³ |
| 600 | 3×10¹⁷ | −0.487 | +963 | +881 | +967 | +860 | +869 | 1.32×10¹⁴ |
| 600 | 10¹⁸ | −0.425 | +859 | +777 | +863 | +756 | +765 | 4.40×10¹⁴ |
| 600 | 3×10¹⁸ | −0.368 | +765 | +682 | +769 | +662 | +670 | 1.32×10¹⁵ |
| 600 | 10¹⁹ | −0.306 | +661 | +579 | +665 | +558 | +566 | 4.39×10¹⁵ |
| 600 | 3×10¹⁹ | −0.249 | +567 | +484 | +571 | +463 | +471 | 1.31×10¹⁶ |
| 600 | 10²⁰ | −0.186 | +464 | +379 | +469 | +358 | +367 | 4.33×10¹⁶ |
| 600 | 3×10²⁰ | −0.127 | +372 | +283 | +379 | +261 | +270 | 1.26×10¹⁷ |
| 600 | 10²¹ | −0.058 | +280 | +174 | +295 | +149 | +160 | 3.70×10¹⁷ |
| 900 | 10¹⁷ | −0.832 | +1139 | +1002 | +1349 | +984 | +999 | 3.03×10¹³ |
| 900 | 3×10¹⁷ | −0.747 | +1044 | +907 | +1254 | +889 | +904 | 9.10×10¹³ |
| 900 | 10¹⁸ | −0.654 | +941 | +803 | +1150 | +785 | +801 | 3.03×10¹⁴ |
| 900 | 3×10¹⁸ | −0.569 | +846 | +709 | +1056 | +691 | +706 | 9.10×10¹⁴ |
| 900 | 10¹⁹ | −0.475 | +742 | +605 | +952 | +587 | +602 | 3.03×10¹⁵ |
| 900 | 3×10¹⁹ | −0.390 | +648 | +510 | +858 | +492 | +508 | 9.07×10¹⁵ |
| 900 | 10²⁰ | −0.296 | +544 | +406 | +755 | +388 | +404 | 2.99×10¹⁶ |
| 900 | 3×10²⁰ | −0.208 | +450 | +310 | +664 | +293 | +309 | 8.73×10¹⁶ |
| 900 | 10²¹ | −0.105 | +349 | +202 | +570 | +188 | +206 | 2.63×10¹⁷ |

With four different tenths of the k-points left out of the fit, the mean S at 300 K and 10¹⁹ holes per cm³ is +548.8, +548.8, +548.8 and +548.8.

With electrons, which are too heavy for band transport, so that these are formal values, BoltzTraP2's sums give the following, with S in μV/K:

| T (K) | Net doping per cm³ | Fermi level into the band (eV) | S xx | S yy | S zz | Mean S | Mean S in the second model | σ/τ (S/(m s)) |
| --- | --- | --- | --- | --- | --- | --- | --- | --- |
| 300 | 10¹⁷ | −0.272 | −1035 | −1023 | −1143 | −1032 | −1004 | 3.92×10¹³ |
| 300 | 3×10¹⁷ | −0.243 | −941 | −929 | −1048 | −937 | −909 | 1.18×10¹⁴ |
| 300 | 10¹⁸ | −0.212 | −837 | −825 | −944 | −834 | −806 | 3.92×10¹⁴ |
| 300 | 3×10¹⁸ | −0.184 | −742 | −730 | −850 | −739 | −711 | 1.18×10¹⁵ |
| 300 | 10¹⁹ | −0.153 | −639 | −627 | −746 | −635 | −607 | 3.92×10¹⁵ |
| 300 | 3×10¹⁹ | −0.124 | −544 | −532 | −651 | −541 | −513 | 1.17×10¹⁶ |
| 300 | 10²⁰ | −0.093 | −440 | −428 | −548 | −437 | −409 | 3.89×10¹⁶ |
| 300 | 3×10²⁰ | −0.064 | −345 | −334 | −455 | −342 | −315 | 1.15×10¹⁷ |
| 300 | 10²¹ | −0.031 | −242 | −230 | −355 | −239 | −214 | 3.61×10¹⁷ |
| 600 | 10¹⁷ | −0.589 | −1084 | −1082 | −1162 | −1087 | −1073 | 2.09×10¹³ |
| 600 | 3×10¹⁷ | −0.532 | −989 | −988 | −1067 | −993 | −978 | 6.26×10¹³ |
| 600 | 10¹⁸ | −0.470 | −885 | −884 | −963 | −889 | −874 | 2.09×10¹⁴ |
| 600 | 3×10¹⁸ | −0.413 | −791 | −789 | −869 | −794 | −780 | 6.26×10¹⁴ |
| 600 | 10¹⁹ | −0.351 | −687 | −685 | −765 | −691 | −676 | 2.09×10¹⁵ |
| 600 | 3×10¹⁹ | −0.294 | −592 | −591 | −670 | −596 | −581 | 6.25×10¹⁵ |
| 600 | 10²⁰ | −0.232 | −488 | −487 | −566 | −492 | −477 | 2.08×10¹⁶ |
| 600 | 3×10²⁰ | −0.174 | −394 | −392 | −471 | −397 | −383 | 6.18×10¹⁶ |
| 600 | 10²¹ | −0.110 | −289 | −288 | −367 | −294 | −279 | 2.00×10¹⁷ |
| 900 | 10¹⁷ | −0.918 | −1104 | −1104 | −1155 | −1108 | −1099 | 1.42×10¹³ |
| 900 | 3×10¹⁷ | −0.832 | −1009 | −1009 | −1060 | −1013 | −1004 | 4.25×10¹³ |
| 900 | 10¹⁸ | −0.739 | −905 | −905 | −957 | −909 | −900 | 1.42×10¹⁴ |
| 900 | 3×10¹⁸ | −0.654 | −811 | −810 | −862 | −815 | −805 | 4.25×10¹⁴ |
| 900 | 10¹⁹ | −0.560 | −707 | −707 | −758 | −711 | −702 | 1.42×10¹⁵ |
| 900 | 3×10¹⁹ | −0.475 | −612 | −612 | −664 | −616 | −607 | 4.25×10¹⁵ |
| 900 | 10²⁰ | −0.382 | −508 | −508 | −560 | −512 | −503 | 1.41×10¹⁶ |
| 900 | 3×10²⁰ | −0.296 | −414 | −413 | −465 | −418 | −408 | 4.21×10¹⁶ |
| 900 | 10²¹ | −0.201 | −309 | −309 | −360 | −313 | −304 | 1.38×10¹⁷ |

With four different tenths of the k-points left out of the fit, the mean S at 300 K and 10¹⁹ electrons per cm³ is −634.5, −634.6, −634.8 and −634.4.

### Limits

The error bar on a Seebeck coefficient from the bands alone is its largest change when a tenth of the k-points is left out of the fit. That covers the sampling alone, and not the functional or the model. Spin–orbit coupling is left out of S3, though heavy elements make up much of a band edge in the run that relaxed the cell, so that side's mass is uncertain. No power factor is given for holes. The holes' conductivity mass is over 3 electron masses, so they would go only about an atomic spacing between collisions, and band transport doesn't describe them. No power factor is given for electrons. The electrons' conductivity mass is over 3 electron masses, so they would go only about an atomic spacing between collisions, and band transport doesn't describe them. The holes are so heavy that they may hop, and the Seebeck coefficient of a band then doesn't apply. The electrons are so heavy that they may hop, and the Seebeck coefficient of a band then doesn't apply. The bands are taken as rigid, and as they are at 0 K. Whether the crystal can be doped so far, or survives these temperatures, isn't decided here.
